# Simulated properties of Ta5Sb4As5Se8N18, polymorph S11

The nominal charges in Ta5Sb4As5Se8N18 are Ta +5, Sb +5, As +5, Se -2 and N -3. A structure search gave the polymorphs and their orderings their names. “The learned potential” is the interatomic potential of that search. These logs supplement a report on the compound, whose other calculations supply the inputs that aren't derived here.

S11, an ordered state, as partly relaxed in r²SCAN+rVV10 with no U, in fractional coordinates:
P1; a 3.555, b 12.256, c 22.086, α 105.2, β 93.0, γ 98.2
Ta 0.876 0.208 0.200
Ta 0.166 0.814 0.162
Ta 0.650 0.721 0.257
Ta 0.017 0.513 0.165
Ta 0.499 0.415 0.261
Sb 0.651 0.990 0.852
Sb 0.102 0.561 0.362
Sb 0.552 0.701 0.976
Sb 0.291 0.280 0.858
As 0.238 0.054 0.012
As 0.767 0.144 0.965
As 0.315 0.392 0.770
As 0.348 0.206 0.112
As 0.702 0.144 0.788
Se 0.209 0.781 0.352
Se 0.896 0.526 0.816
Se 0.043 0.620 0.077
Se 0.966 0.307 0.320
Se 0.669 0.872 0.081
Se 0.425 0.383 0.080
Se 0.301 0.054 0.205
Se 0.081 0.795 0.920
N 0.430 0.632 0.696
N 0.690 0.043 0.361
N 0.994 0.982 0.495
N 0.550 0.546 0.215
N 0.923 0.884 0.654
N 0.384 0.719 0.719
N 0.693 0.839 0.209
N 0.998 0.612 0.560
N 0.120 0.690 0.212
N 0.151 0.679 0.542
N 0.266 0.328 0.503
N 0.707 0.265 0.622
N 0.668 0.172 0.602
N 0.411 0.384 0.477
N 0.078 0.967 0.652
N 0.829 0.905 0.504
N 0.602 0.108 0.400
N 0.962 0.377 0.204
Ta has 4 to 7 Se/N at 1.98–2.80 Å; Sb has 2 or 3 Se at 2.59–3.80 Å (uncounted ones from 3.21, among them N); As has 0 to 2 Se at 2.43–2.44 Å; N–N contacts of 1.10 Å; As–As contacts of 2.46–2.47 Å.
By those neighbours, the Ta polyhedra share corners and edges with one another and form sheets; the Sb polyhedra share corners and edges with one another and form isolated groups and chains; the As polyhedra share corners with one another and form isolated groups and chains. All the bonds between cations and anions together form isolated groups, chains and sheets.

A calculation below may use another cell or other axes, or relax the structure again.

## Charges and bonding of Ta5Sb4As5Se8N18 in polymorph S11

It is one ordered structure, in space group P1.

Bader's analysis divides space at the surfaces across which the electron density has no gradient, so that each nucleus has a basin. The basins were found in the density of all electrons, rebuilt from the projector-augmented waves, with the weights of Yu and Trinkle in critic2. The smooth valence density was then added up in them, since a grid can't resolve the cusps at the nuclei.

The cell has 40 atoms, and these vectors in Å, which fix the axes x, y and z and all fractional coordinates: a₁ = (3.5546, 0.0001, 0.0015); a₂ = (-1.7537, 12.1303, 0.0008); a₃ = (-1.1498, -6.0025, 21.2235). The density is that of r²SCAN+rVV10 in VASP at 600 eV, on a 10×3×2 mesh of k-points, and is tabulated on a grid of 54×180×320 points.

```
       N       E                     dE             d eps       ncg     rms          rms(c)
DAV:   1    -0.715820790237E+03   -0.71582E+03   -0.12692E+01 23736   0.212E+01    0.770E+01
DAV:   2    -0.715461407749E+03    0.35938E+00   -0.44109E+00 24808   0.117E+01    0.504E+01
DAV:   3    -0.715795957483E+03   -0.33455E+00   -0.24572E+00 25176   0.127E+01    0.298E+00
DAV:   4    -0.715415733647E+03    0.38022E+00   -0.90136E-01 24408   0.496E+00    0.121E+00
DAV:   5    -0.715425891897E+03   -0.10158E-01   -0.17255E-01 25808   0.232E+00    0.158E+00
DAV:   6    -0.715429358544E+03   -0.34666E-02   -0.54100E-02 24792   0.106E+00    0.354E-01
DAV:   7    -0.715429806029E+03   -0.44748E-03   -0.99149E-03 25584   0.614E-01    0.147E-01
DAV:   8    -0.715430020671E+03   -0.21464E-03   -0.30918E-03 23968   0.264E-01    0.894E-02
DAV:   9    -0.715430088341E+03   -0.67670E-04   -0.88978E-04 21784   0.145E-01    0.462E-02
DAV:  10    -0.715430110592E+03   -0.22250E-04   -0.32775E-04 16056   0.104E-01    0.220E-02
DAV:  11    -0.715430122026E+03   -0.11435E-04   -0.14200E-04 13960   0.760E-02    0.107E-02
DAV:  12    -0.715430126644E+03   -0.46178E-05   -0.66080E-05 12944   0.595E-02
   1 F= -.71543013E+03 E0= -.71541722E+03  d E =-.258208E-01
```

This is critic2's table, with the atoms in order of atomic number. Volumes are in bohr³, each of 0.14818 Å³. The last column has the valence electrons in each basin, and the columns cp, ncp and mult, which label the sites, aren't used. Nor are Pop and Lap, the sums of the whole density and its Laplacian, which the cusps spoil.

```
* Integrated atomic properties
# Integrable properties 1 to 4
# Id   cp   ncp   Name  Z   mult     Volume            Pop             Lap          electrons
  1    1    1      N    7   --   1.54013715E+02  7.00848176E+00 -2.90965090E-01  5.00524244E+00
  2    2    2      N    7   --   1.24092868E+02  7.01593701E+00 -1.25196576E-01  5.03558212E+00
  3    3    3      N    7   --   1.34276706E+02  6.95458126E+00  5.98389846E-02  4.97655973E+00
  4    4    4      N    7   --   7.65529470E+01  8.56918199E+00 -1.38781706E+00  6.57360081E+00
  5    5    5      N    7   --   1.36319741E+02  7.00899470E+00 -7.67745782E-02  5.00387717E+00
  6    6    6      N    7   --   1.39814779E+02  7.00070641E+00 -8.77382483E-02  5.01462167E+00
  7    7    7      N    7   --   1.00790292E+02  8.45472462E+00 -2.61064593E-01  6.43042322E+00
  8    8    8      N    7   --   1.47886544E+02  7.00284488E+00 -4.85282510E-04  4.96407182E+00
  9    9    9      N    7   --   7.09627738E+01  8.53609535E+00  2.15336912E+00  6.51996002E+00
  10   10   10     N    7   --   1.44081149E+02  7.04801221E+00 -7.77642421E-02  5.04512733E+00
  11   11   11     N    7   --   1.52882811E+02  6.94645132E+00 -2.95837575E-01  4.92414168E+00
  12   12   12     N    7   --   1.56606614E+02  7.03976653E+00  5.58949124E-02  5.02677544E+00
  13   13   13     N    7   --   1.44128326E+02  7.01066803E+00  5.83621573E+00  4.98601013E+00
  14   14   14     N    7   --   1.34055899E+02  6.99563187E+00  2.11902734E-01  4.98070512E+00
  15   15   15     N    7   --   1.34326183E+02  7.03551147E+00 -1.16204416E-01  5.01052496E+00
  16   16   16     N    7   --   1.39414546E+02  7.05806606E+00  1.22924003E-01  5.03228007E+00
  17   17   17     N    7   --   1.36985173E+02  6.96912770E+00 -2.03170237E-01  4.98863767E+00
  18   18   18     N    7   --   7.37042408E+01  8.63537848E+00  2.66907751E+00  6.54772059E+00
  19   19   19     As   33  --   1.49628773E+02  3.44651513E+01  2.22131827E-01  1.48525022E+01
  20   20   20     As   33  --   1.73797225E+02  3.18567822E+01  3.36975849E-01  1.51307297E+01
  21   21   21     As   33  --   1.92417931E+02  3.14951677E+01  8.02859754E-01  1.47600011E+01
  22   22   22     As   33  --   1.40351861E+02  3.81163776E+01  2.18224406E+00  1.52451633E+01
  23   23   23     As   33  --   2.10607270E+02  4.57850871E+01 -8.88846309E+00  1.53841519E+01
  24   24   24     Se   34  --   2.31271472E+02  3.34323862E+01 -1.15778926E+00  6.81847042E+00
  25   25   25     Se   34  --   2.34086702E+02  3.28938339E+01  3.42472783E-01  6.35327483E+00
  26   26   26     Se   34  --   1.99707188E+02  3.33917902E+01  5.73114603E-02  6.81899781E+00
  27   27   27     Se   34  --   2.14366956E+02  3.38031025E+01 -3.49948143E-02  6.81382862E+00
  28   28   28     Se   34  --   1.77807325E+02  3.79144818E+01  1.44951295E+00  6.71975659E+00
  29   29   29     Se   34  --   2.00660109E+02  3.41046877E+01  1.07745070E+00  6.59929990E+00
  30   30   30     Se   34  --   2.00288133E+02  3.33548201E+01 -2.96098231E+00  6.83879024E+00
  31   31   31     Se   34  --   2.13213775E+02  3.33538350E+01  2.21209963E-01  6.61219055E+00
  32   32   32     Sb   51  --   2.43878665E+02  5.02932631E+01  2.75100246E+00  1.46822432E+01
  33   33   33     Sb   51  --   2.49850384E+02  4.92224214E+01  1.14845335E+00  1.49394358E+01
  34   34   34     Sb   51  --   1.87111740E+02  4.97987350E+01 -4.05243410E-01  1.40534022E+01
  35   35   35     Sb   51  --   2.31061804E+02  4.85548176E+01 -2.19535751E-01  1.45845898E+01
  36   36   36     Ta   73  --   9.43524621E+01  6.94779122E+01 -3.74896929E+00  1.13433660E+01
  37   37   37     Ta   73  --   8.02916849E+01  7.06796101E+01 -1.32248423E+00  1.07351196E+01
  38   38   38     Ta   73  --   7.98899704E+01  7.36967561E+01 -1.47377439E+00  1.06110257E+01
  39   39   39     Ta   73  --   7.42439628E+01  6.98841257E+01  4.34978668E-01  1.06471127E+01
  40   40   40     Ta   73  --   9.43951452E+01  6.79850889E+01  9.97577989E-01  1.12830637E+01
  41    --   --    ??   --  --   1.70630845E+00  1.07413020E-01  1.84962564E-03  1.07627457E-01
------------------------------------------------------------------------------------------------
  Sum                            6.17588215E+03  1.13595781E+03  6.46834322E-12  3.38000006E+02
```

critic2 took 15.4 s, reading the grids included, with 16 threads (AMD EPYC).

The basins hold 338.000 of the cell's 338 valence electrons, and fill 915.17 of its 915.17 Å³. An atom's charge is the valence count that the calculation gives it, less the electrons N in its basin. Its radius is that of a sphere of the basin's volume.

| Site | Atoms | Fractional position | Valence | N | Charge (e) | Volume (Å³) | Radius (Å) |
| --- | --- | --- | --- | --- | --- | --- | --- |
| Ta1 | 1 | 0.876 0.208 0.200 | 13 | 11.343 | +1.657 | 13.98 | 1.49 |
| Ta2 | 1 | 0.166 0.814 0.162 | 13 | 10.735 | +2.265 | 11.90 | 1.42 |
| Ta3 | 1 | 0.650 0.721 0.257 | 13 | 10.611 | +2.389 | 11.84 | 1.41 |
| Ta4 | 1 | 0.017 0.513 0.165 | 13 | 10.647 | +2.353 | 11.00 | 1.38 |
| Ta5 | 1 | 0.499 0.415 0.261 | 13 | 11.283 | +1.717 | 13.99 | 1.49 |
| Sb1 | 1 | 0.651 0.990 0.852 | 15 | 14.682 | +0.318 | 36.14 | 2.05 |
| Sb2 | 1 | 0.102 0.561 0.362 | 15 | 14.939 | +0.061 | 37.02 | 2.07 |
| Sb3 | 1 | 0.552 0.701 0.976 | 15 | 14.053 | +0.947 | 27.73 | 1.88 |
| Sb4 | 1 | 0.291 0.280 0.858 | 15 | 14.585 | +0.415 | 34.24 | 2.01 |
| As1 | 1 | 0.238 0.054 0.012 | 15 | 14.852 | +0.148 | 22.17 | 1.74 |
| As2 | 1 | 0.767 0.144 0.965 | 15 | 15.131 | -0.131 | 25.75 | 1.83 |
| As3 | 1 | 0.315 0.392 0.770 | 15 | 14.760 | +0.240 | 28.51 | 1.90 |
| As4 | 1 | 0.348 0.206 0.112 | 15 | 15.245 | -0.245 | 20.80 | 1.71 |
| As5 | 1 | 0.702 0.144 0.788 | 15 | 15.384 | -0.384 | 31.21 | 1.95 |
| Se1 | 1 | 0.209 0.781 0.352 | 6 | 6.819 | -0.819 | 34.27 | 2.02 |
| Se2 | 1 | 0.896 0.526 0.816 | 6 | 6.353 | -0.353 | 34.69 | 2.02 |
| Se3 | 1 | 0.043 0.620 0.077 | 6 | 6.819 | -0.819 | 29.59 | 1.92 |
| Se4 | 1 | 0.966 0.307 0.320 | 6 | 6.814 | -0.814 | 31.77 | 1.96 |
| Se5 | 1 | 0.669 0.872 0.081 | 6 | 6.720 | -0.720 | 26.35 | 1.85 |
| Se6 | 1 | 0.425 0.383 0.080 | 6 | 6.599 | -0.599 | 29.73 | 1.92 |
| Se7 | 1 | 0.301 0.054 0.205 | 6 | 6.839 | -0.839 | 29.68 | 1.92 |
| Se8 | 1 | 0.081 0.795 0.920 | 6 | 6.612 | -0.612 | 31.60 | 1.96 |
| N1 | 1 | 0.430 0.632 0.696 | 5 | 5.005 | -0.005 | 22.82 | 1.76 |
| N2 | 1 | 0.690 0.043 0.361 | 5 | 5.036 | -0.036 | 18.39 | 1.64 |
| N3 | 1 | 0.994 0.982 0.495 | 5 | 4.977 | +0.023 | 19.90 | 1.68 |
| N4 | 1 | 0.550 0.546 0.215 | 5 | 6.574 | -1.574 | 11.34 | 1.39 |
| N5 | 1 | 0.923 0.884 0.654 | 5 | 5.004 | -0.004 | 20.20 | 1.69 |
| N6 | 1 | 0.384 0.719 0.719 | 5 | 5.015 | -0.015 | 20.72 | 1.70 |
| N7 | 1 | 0.693 0.839 0.209 | 5 | 6.430 | -1.430 | 14.94 | 1.53 |
| N8 | 1 | 0.998 0.612 0.560 | 5 | 4.964 | +0.036 | 21.91 | 1.74 |
| N9 | 1 | 0.120 0.690 0.212 | 5 | 6.520 | -1.520 | 10.52 | 1.36 |
| N10 | 1 | 0.151 0.679 0.542 | 5 | 5.045 | -0.045 | 21.35 | 1.72 |
| N11 | 1 | 0.266 0.328 0.503 | 5 | 4.924 | +0.076 | 22.65 | 1.76 |
| N12 | 1 | 0.707 0.265 0.622 | 5 | 5.027 | -0.027 | 23.21 | 1.77 |
| N13 | 1 | 0.668 0.172 0.602 | 5 | 4.986 | +0.014 | 21.36 | 1.72 |
| N14 | 1 | 0.411 0.384 0.477 | 5 | 4.981 | +0.019 | 19.87 | 1.68 |
| N15 | 1 | 0.078 0.967 0.652 | 5 | 5.011 | -0.011 | 19.91 | 1.68 |
| N16 | 1 | 0.829 0.905 0.504 | 5 | 5.032 | -0.032 | 20.66 | 1.70 |
| N17 | 1 | 0.602 0.108 0.400 | 5 | 4.989 | +0.011 | 20.30 | 1.69 |
| N18 | 1 | 0.962 0.377 0.204 | 5 | 6.548 | -1.548 | 10.92 | 1.38 |

The density also has 1 maxima away from the nuclei, whose 0.11 electrons a cell belong to no atom here. The largest holds 0.11.

For an error bar the charges were found again in r²SCAN with lighter settings: 500 eV, a 7×2×1 mesh, a grid of 48×150×270 points and no rVV10.

```
* Integrated atomic properties
# Integrable properties 1 to 4
# Id   cp   ncp   Name  Z   mult     Volume            Pop             Lap          electrons
  1    1    1      N    7   --   1.54422236E+02  7.04289206E+00  1.12933191E+00  5.01596652E+00
  2    2    2      N    7   --   1.23898480E+02  6.98696640E+00  7.83972208E-01  5.02391953E+00
  3    3    3      N    7   --   1.34673827E+02  6.97399890E+00  5.39621277E-01  5.00325687E+00
  4    4    4      N    7   --   7.64330811E+01  8.61904948E+00  2.41226876E+00  6.57031896E+00
  5    5    5      N    7   --   1.35908563E+02  6.93998240E+00  1.02491433E+00  4.98402725E+00
  6    6    6      N    7   --   1.39619733E+02  6.99950301E+00 -7.22752794E-01  5.00368285E+00
  7    7    7      N    7   --   1.00614506E+02  8.40757951E+00 -3.00883739E+00  6.42745228E+00
  8    8    8      N    7   --   1.48726854E+02  7.08029204E+00  6.47872952E-02  5.01980338E+00
  9    9    9      N    7   --   7.08969127E+01  8.49458455E+00  7.10018191E+00  6.51827765E+00
  10   10   10     N    7   --   1.43275172E+02  7.01449304E+00 -3.16008218E+00  4.98892116E+00
  11   11   11     N    7   --   1.54126937E+02  7.02713123E+00 -1.05045377E+00  5.00154932E+00
  12   12   12     N    7   --   1.55528414E+02  7.05244659E+00  1.23986509E-01  4.98601052E+00
  13   13   13     N    7   --   1.44637973E+02  7.01450049E+00  5.67154102E-02  5.02583338E+00
  14   14   14     N    7   --   1.34797923E+02  7.01177260E+00 -1.99492548E-01  5.01046534E+00
  15   15   15     N    7   --   1.34721932E+02  7.08439513E+00 -1.13347768E-01  5.02981509E+00
  16   16   16     N    7   --   1.39022624E+02  7.07645447E+00  3.64483457E-02  5.00500934E+00
  17   17   17     N    7   --   1.37206231E+02  7.07349801E+00 -4.12275171E+00  4.99935932E+00
  18   18   18     N    7   --   7.34475924E+01  8.54918091E+00 -2.37100442E+01  6.53975980E+00
  19   19   19     As   33  --   1.49706777E+02  3.16965259E+01  6.07936373E-01  1.48560547E+01
  20   20   20     As   33  --   1.74006357E+02  3.15655615E+01 -4.62579675E+00  1.51297781E+01
  21   21   21     As   33  --   1.92429904E+02  3.63438906E+01 -1.50555560E+00  1.47621383E+01
  22   22   22     As   33  --   1.40144282E+02  3.18052362E+01  3.37413784E+00  1.52424419E+01
  23   23   23     As   33  --   2.10626616E+02  3.20699425E+01  2.44465482E-02  1.53822828E+01
  24   24   24     Se   34  --   2.30943656E+02  4.61666971E+01  1.59353470E-01  6.81447608E+00
  25   25   25     Se   34  --   2.34202562E+02  3.31725012E+01 -7.83377900E-02  6.35494181E+00
  26   26   26     Se   34  --   1.99494290E+02  4.40391481E+01  1.56370276E+00  6.81591463E+00
  27   27   27     Se   34  --   2.14171270E+02  3.32569192E+01  4.50985722E+00  6.81387481E+00
  28   28   28     Se   34  --   1.77655381E+02  3.51493114E+01 -1.42404557E+00  6.71730295E+00
  29   29   29     Se   34  --   2.00181814E+02  3.29602536E+01 -1.52230664E+00  6.59361266E+00
  30   30   30     Se   34  --   2.00036138E+02  3.36484228E+01  2.09180140E+00  6.83591890E+00
  31   31   31     Se   34  --   2.12780764E+02  3.32635195E+01 -3.78164605E-01  6.60545496E+00
  32   32   32     Sb   51  --   2.44366732E+02  4.87232833E+01 -5.93581092E-01  1.46992703E+01
  33   33   33     Sb   51  --   2.49399444E+02  4.95424140E+01  2.35107556E+00  1.49199591E+01
  34   34   34     Sb   51  --   1.87277053E+02  4.76800150E+01  2.50480169E-01  1.40557661E+01
  35   35   35     Sb   51  --   2.31397030E+02  5.02359834E+01  5.57725074E+00  1.45895927E+01
  36   36   36     Ta   73  --   9.46802126E+01  1.16710568E+02  1.76898488E+01  1.13488103E+01
  37   37   37     Ta   73  --   8.06330547E+01  7.90522996E+01 -4.80826174E+00  1.07425491E+01
  38   38   38     Ta   73  --   8.02659147E+01  7.45062175E+01  2.32623634E-02  1.06173493E+01
  39   39   39     Ta   73  --   7.44773986E+01  6.88260055E+01  9.39718946E-01  1.06541462E+01
  40   40   40     Ta   73  --   9.50465120E+01  6.93002133E+01 -1.41128796E+00  1.12949407E+01
------------------------------------------------------------------------------------------------
  Sum                            6.17588215E+03  1.19216365E+03 -1.99524841E-11  3.38000005E+02
```

critic2 took 6.7 s, reading the grids included, with 16 threads (Intel(R) Xeon(R) Processor @ 2.80GHz).

The error bar is the size of the change in each element's mean. It covers the settings, but neither the functional nor the choice of how to divide space.

| Element | First run (e) | Lighter settings (e) | ± |
| --- | --- | --- | --- |
| Ta | +2.076 | +2.068 | 0.008 |
| Sb | +0.435 | +0.434 | 0.001 |
| As | -0.075 | -0.075 | 0.000 |
| Se | -0.697 | -0.694 | 0.003 |
| N | -0.337 | -0.342 | 0.005 |

Hirshfeld's rule divides space otherwise. It shares the density at each point among the atoms in proportion to their free, neutral densities, and usually gives smaller charges. Here it was applied to the smooth valence density of the first run.

```
* Integrated atomic properties
# Integrable properties 1 to 4
# Id   cp   ncp   Name  Z   mult     Volume            Pop             Lap          electrons
  1    1    1      N    7   --   1.50788856E+02  7.00242720E+00 -3.37914169E-02  4.99915610E+00
  2    2    2      N    7   --   1.20594101E+02  6.97978892E+00 -1.18373317E-01  4.99923633E+00
  3    3    3      N    7   --   1.34869620E+02  6.98025510E+00 -8.98982913E-03  5.00224549E+00
  4    4    4      N    7   --   4.68175373E+01  7.34184196E+00 -1.84296961E+00  5.32765879E+00
  5    5    5      N    7   --   1.33495274E+02  7.00573914E+00 -3.82277401E-02  5.00066048E+00
  6    6    6      N    7   --   1.37004662E+02  6.99408019E+00 -6.24887820E-02  5.00798769E+00
  7    7    7      N    7   --   6.08232263E+01  7.37399996E+00 -1.61600860E+00  5.33122042E+00
  8    8    8      N    7   --   1.47814267E+02  7.04086861E+00 -1.57855543E-02  5.00217680E+00
  9    9    9      N    7   --   4.52569449E+01  7.36313338E+00 -1.76058188E+00  5.32602672E+00
  10   10   10     N    7   --   1.41773191E+02  7.00418664E+00 -2.84264117E-02  5.00121793E+00
  11   11   11     N    7   --   1.51704979E+02  7.01976537E+00 -2.71893422E-03  4.99759343E+00
  12   12   12     N    7   --   1.52987900E+02  7.01552969E+00 -5.44934893E-02  5.00258603E+00
  13   13   13     N    7   --   1.43036390E+02  7.02306781E+00 -1.85274569E-02  4.99846821E+00
  14   14   14     N    7   --   1.34628828E+02  7.01829468E+00 -6.47831263E-02  5.00338186E+00
  15   15   15     N    7   --   1.32323942E+02  7.02163833E+00 -5.89293246E-02  4.99673003E+00
  16   16   16     N    7   --   1.37179184E+02  7.02982675E+00 -2.85548062E-02  5.00393415E+00
  17   17   17     N    7   --   1.34751319E+02  6.98130841E+00 -3.31198301E-02  5.00075740E+00
  18   18   18     N    7   --   4.72299737E+01  7.41684718E+00 -1.84107117E+00  5.31189034E+00
  19   19   19     As   33  --   1.57334750E+02  3.45671731E+01  1.39313191E-01  1.49493278E+01
  20   20   20     As   33  --   1.70388122E+02  3.17549266E+01 -8.46394695E-02  1.50157284E+01
  21   21   21     As   33  --   2.12725054E+02  3.16563779E+01  2.98303485E-01  1.48711506E+01
  22   22   22     As   33  --   1.32837163E+02  3.78691301E+01 -8.65282228E-02  1.49415456E+01
  23   23   23     As   33  --   1.99684644E+02  4.54917401E+01 -2.45593797E-01  1.50552434E+01
  24   24   24     Se   34  --   1.96244442E+02  3.27464763E+01 -6.89166256E-01  6.15229657E+00
  25   25   25     Se   34  --   2.11962631E+02  3.26302048E+01 -3.60624634E-01  6.13009043E+00
  26   26   26     Se   34  --   1.66409518E+02  3.27302305E+01 -7.70840255E-01  6.17832436E+00
  27   27   27     Se   34  --   1.85287796E+02  3.30823011E+01 -7.05333141E-01  6.11689631E+00
  28   28   28     Se   34  --   1.52159722E+02  3.73045166E+01 -7.36575151E-01  6.13096678E+00
  29   29   29     Se   34  --   1.76608208E+02  3.35718127E+01 -6.23277606E-01  6.10003113E+00
  30   30   30     Se   34  --   1.64722502E+02  3.26211919E+01 -7.82209018E-01  6.13034028E+00
  31   31   31     Se   34  --   1.86285677E+02  3.28781011E+01 -6.21248240E-01  6.15487185E+00
  32   32   32     Sb   51  --   2.60637959E+02  5.05239374E+01  3.74802340E-01  1.49346886E+01
  33   33   33     Sb   51  --   2.55221767E+02  4.92078139E+01  2.87144975E-01  1.49146867E+01
  34   34   34     Sb   51  --   2.27565848E+02  5.05022194E+01  9.22476593E-01  1.47313454E+01
  35   35   35     Sb   51  --   2.49272989E+02  4.88858201E+01  3.96388749E-01  1.49508551E+01
  36   36   36     Ta   73  --   1.50532709E+02  7.09622600E+01  1.54870374E+00  1.28396608E+01
  37   37   37     Ta   73  --   1.47539971E+02  7.25275606E+01  2.44953537E+00  1.25723818E+01
  38   38   38     Ta   73  --   1.50112770E+02  7.55931552E+01  2.52851292E+00  1.25170109E+01
  39   39   39     Ta   73  --   1.31436435E+02  7.17960536E+01  2.56724273E+00  1.25582078E+01
  40   40   40     Ta   73  --   1.37831283E+02  6.94422055E+01  1.82145298E+00  1.27414267E+01
------------------------------------------------------------------------------------------------
  Sum                            6.17588215E+03  1.13595781E+03 -2.95028313E-09  3.38000006E+02
```

critic2 took 20.9 s, reading the grids included, with 16 threads (AMD EPYC).

| Element | Valence | Mean N | Hirshfeld charge (e) | Bader charge (e) |
| --- | --- | --- | --- | --- |
| Ta | 13 | 12.646 | +0.354 | +2.076 |
| Sb | 15 | 14.883 | +0.117 | +0.435 |
| As | 15 | 14.967 | +0.033 | -0.075 |
| Se | 6 | 6.137 | -0.137 | -0.697 |
| N | 5 | 5.073 | -0.073 | -0.337 |

The nominal charges are oxidation states that were assumed with the composition, and not calculated, so they need not be this structure's. Against them the mean Bader charges are Ta +2.08 for +5 (42%), Sb +0.44 for +5 (9%), As -0.07 for +5 (the opposite sign), Se -0.70 for -2 (35%) and N -0.34 for -3 (11%).

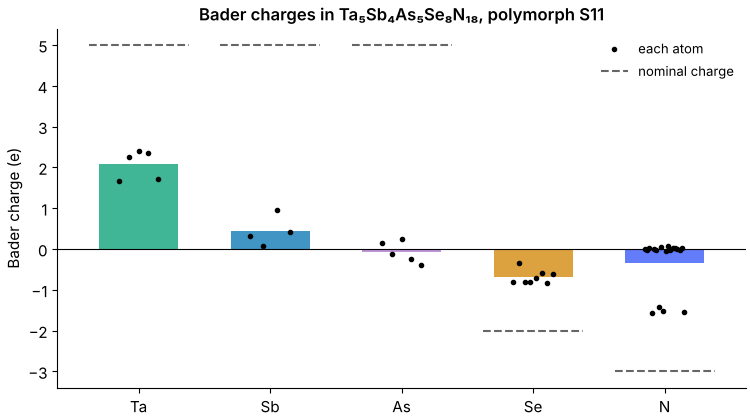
The Bader charge of each atom (dots) and each element's mean (bars), with the assumed nominal charges (dashed).

Neighbours are pairs with no third atom in the sphere that they span, and within 1.2 times either atom's nearest distance, with each distance scaled by the two covalent radii. A contact with under a fifth of the density of the densest one between the same elements is left out, as is one whose line dips twice. Along each pair's straight line the density of all electrons was interpolated, and its least value found. That lies close to the bond critical point of an unbent bond. It is low where closed shells touch, and higher where electrons are shared. Its place divides the distance into two radii.

| Pair | Distance (Å) | In the cell | Least density (e/Å³) | First radius (Å) | Second radius (Å) |
| --- | --- | --- | --- | --- | --- |
| N11–N14 | 1.097 | 1 | 4.813 | 0.55 | 0.55 |
| N16–N3 | 1.097 | 1 | 4.816 | 0.55 | 0.55 |
| N1–N6 | 1.098 | 1 | 4.811 | 0.55 | 0.55 |
| N10–N8 | 1.098 | 1 | 4.815 | 0.55 | 0.55 |
| N12–N13 | 1.098 | 1 | 4.814 | 0.55 | 0.55 |
| N15–N5 | 1.098 | 1 | 4.813 | 0.55 | 0.55 |
| N17–N2 | 1.098 | 1 | 4.807 | 0.55 | 0.55 |
| Ta3–N7 | 1.984 | 1 | 1.025 | 1.05 | 0.93 |
| Ta3–N9 | 2.013 | 1 | 0.951 | 1.07 | 0.95 |
| Ta3–N9 | 2.014 | 1 | 0.949 | 1.07 | 0.95 |
| Ta2–N7 | 2.036 | 1 | 0.889 | 1.08 | 0.96 |
| Ta2–N7 | 2.038 | 1 | 0.887 | 1.08 | 0.96 |
| Ta1–N18 | 2.039 | 1 | 0.866 | 1.08 | 0.96 |
| Ta4–N18 | 2.046 | 1 | 0.868 | 1.08 | 0.96 |
| Ta4–N4 | 2.067 | 1 | 0.839 | 1.10 | 0.97 |
| Ta4–N4 | 2.068 | 1 | 0.838 | 1.10 | 0.97 |
| Ta3–N4 | 2.071 | 1 | 0.846 | 1.08 | 0.99 |
| Ta2–N9 | 2.098 | 1 | 0.779 | 1.11 | 0.99 |
| Ta5–N4 | 2.106 | 1 | 0.741 | 1.10 | 1.01 |
| Ta4–N9 | 2.115 | 1 | 0.746 | 1.10 | 1.02 |
| Ta5–N18 | 2.155 | 1 | 0.681 | 1.12 | 1.03 |
| Ta5–N18 | 2.156 | 1 | 0.679 | 1.12 | 1.03 |
| As3–Se2 | 2.433 | 1 | 0.579 | 1.17 | 1.27 |
| As3–Se2 | 2.434 | 1 | 0.578 | 1.17 | 1.27 |
| As4–Se6 | 2.442 | 1 | 0.573 | 1.17 | 1.27 |
| As1–As4 | 2.463 | 1 | 0.546 | 1.21 | 1.26 |
| As1–As2 | 2.466 | 1 | 0.551 | 1.23 | 1.23 |
| As1–As2 | 2.467 | 1 | 0.550 | 1.23 | 1.23 |
| Sb4–As5 | 2.622 | 1 | 0.480 | 1.31 | 1.31 |
| Sb4–As5 | 2.624 | 1 | 0.479 | 1.31 | 1.31 |
| Sb1–As5 | 2.646 | 1 | 0.463 | 1.32 | 1.32 |
| Sb1–As2 | 2.665 | 1 | 0.456 | 1.33 | 1.33 |
| Sb4–As3 | 2.665 | 1 | 0.473 | 1.31 | 1.36 |
| Ta1–As4 | 2.621 | 1 | 0.470 | 1.28 | 1.34 |
| Ta1–As4 | 2.622 | 1 | 0.469 | 1.28 | 1.34 |
| Sb3–Se8 | 2.594 | 1 | 0.494 | 1.25 | 1.35 |
| Sb3–Se8 | 2.596 | 1 | 0.493 | 1.25 | 1.35 |
| Sb3–Se5 | 2.653 | 1 | 0.465 | 1.27 | 1.38 |
| Sb2–Se1 | 2.730 | 1 | 0.372 | 1.31 | 1.42 |
| Sb2–Se4 | 2.968 | 1 | 0.238 | 1.42 | 1.54 |
| Ta2–Se3 | 2.583 | 1 | 0.527 | 1.24 | 1.34 |
| Ta1–Se7 | 2.594 | 1 | 0.474 | 1.25 | 1.35 |
| Ta1–Se4 | 2.594 | 1 | 0.465 | 1.25 | 1.35 |
| Ta1–Se7 | 2.598 | 1 | 0.469 | 1.25 | 1.35 |
| Ta4–Se3 | 2.613 | 1 | 0.469 | 1.25 | 1.36 |
| Ta3–Se1 | 2.703 | 1 | 0.410 | 1.27 | 1.43 |
| Ta3–Se1 | 2.709 | 1 | 0.407 | 1.27 | 1.44 |
| Ta5–Se4 | 2.745 | 1 | 0.371 | 1.29 | 1.45 |
| Ta4–Se6 | 2.751 | 1 | 0.378 | 1.29 | 1.46 |
| Ta5–Se4 | 2.751 | 1 | 0.366 | 1.29 | 1.46 |
| Ta2–Se5 | 2.753 | 1 | 0.370 | 1.29 | 1.46 |
| Ta4–Se6 | 2.753 | 1 | 0.377 | 1.29 | 1.46 |
| Ta2–Se5 | 2.756 | 1 | 0.368 | 1.30 | 1.46 |
| Ta2–Se7 | 2.801 | 1 | 0.317 | 1.32 | 1.48 |
| Ta5–Sb2 | 3.011 | 1 | 0.283 | 1.42 | 1.60 |
| Ta5–Sb2 | 3.018 | 1 | 0.280 | 1.42 | 1.60 |

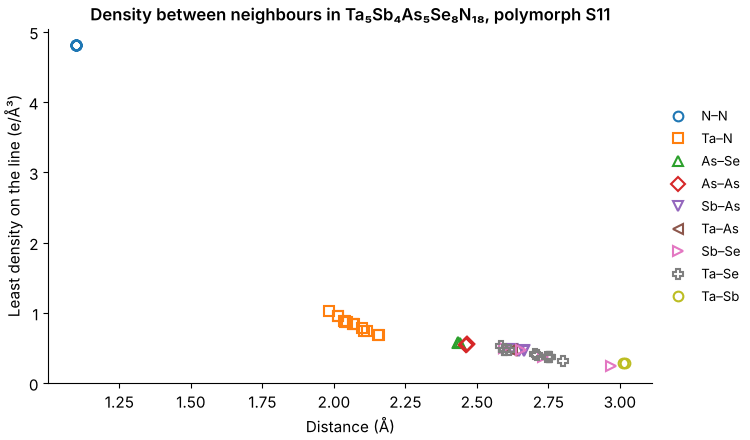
The least electron density on the straight line between each pair of neighbours, against their distance.

This is the density in e/Å³ along the densest contact of each pair of elements, against the share of the way from the first atom to the second.

| Share | N–N, 1.10 Å | Ta–N, 1.98 Å | As–Se, 2.43 Å | As–As, 2.47 Å | Sb–As, 2.62 Å | Ta–As, 2.62 Å | Sb–Se, 2.59 Å | Ta–Se, 2.58 Å | Ta–Sb, 3.01 Å |
| --- | --- | --- | --- | --- | --- | --- | --- | --- | --- |
| 0.15 | 23.7 | 95.6 | 25.7 | 24.4 | 24.6 | 28.7 | 25.1 | 30.6 | 16.3 |
| 0.20 | 9.45 | 27.6 | 7.01 | 6.57 | 10.4 | 9.54 | 10.9 | 9.98 | 5.89 |
| 0.25 | 6.06 | 11.4 | 2.29 | 2.19 | 3.75 | 4.29 | 3.96 | 4.48 | 2.39 |
| 0.30 | 5.25 | 6 | 1.12 | 1.11 | 1.52 | 2 | 1.59 | 2.1 | 1.01 |
| 0.35 | 5.03 | 3.34 | 0.769 | 0.78 | 0.816 | 1.01 | 0.833 | 1.08 | 0.507 |
| 0.40 | 4.92 | 1.97 | 0.639 | 0.647 | 0.58 | 0.622 | 0.581 | 0.675 | 0.334 |
| 0.45 | 4.84 | 1.31 | 0.588 | 0.576 | 0.5 | 0.49 | 0.504 | 0.543 | 0.286 |
| 0.50 | 4.82 | 1.06 | 0.584 | 0.551 | 0.48 | 0.472 | 0.499 | 0.533 | 0.29 |
| 0.55 | 4.84 | 1.04 | 0.632 | 0.575 | 0.504 | 0.519 | 0.547 | 0.593 | 0.324 |
| 0.60 | 4.92 | 1.18 | 0.736 | 0.644 | 0.574 | 0.619 | 0.649 | 0.709 | 0.394 |
| 0.65 | 5.03 | 1.48 | 0.906 | 0.776 | 0.687 | 0.761 | 0.814 | 0.886 | 0.523 |
| 0.70 | 5.25 | 1.93 | 1.23 | 1.1 | 0.932 | 1.02 | 1.09 | 1.16 | 0.851 |
| 0.75 | 6.05 | 2.53 | 2.21 | 2.18 | 1.68 | 1.77 | 1.76 | 1.84 | 1.88 |
| 0.80 | 9.46 | 3.26 | 6.35 | 6.57 | 4.81 | 4.86 | 4.61 | 4.73 | 5.67 |
| 0.85 | 23.8 | 4.33 | 24.8 | 24.4 | 19 | 19 | 18.9 | 19.2 | 17.5 |

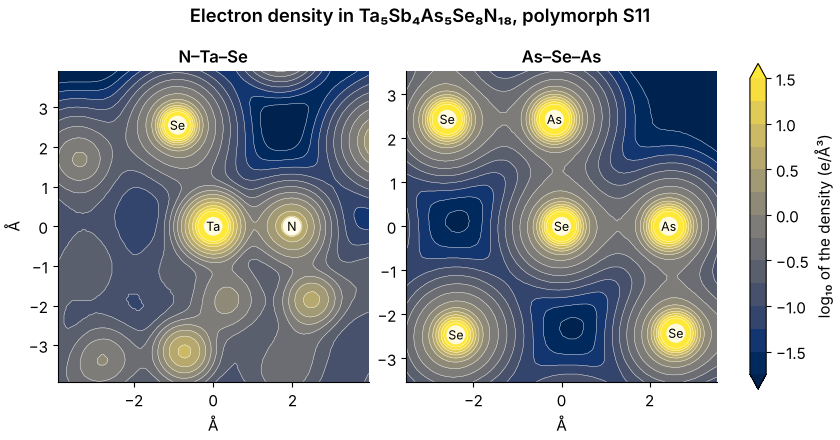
The density of all electrons in planes through N–Ta–Se and As–Se–As, with contours a quarter of a decade apart. Atoms within 0.35 Å of a plane are labelled.

The electron localisation function, ELF, is near 1 where electrons pair, 0.5 in a uniform gas, and near 0 between closed shells. It was found from the smooth valence orbitals on a grid of 24×80×140 points, so it is only qualitative near a nucleus, and means nothing inside the cores. These are its values along the same lines.

| Share | N–N | Ta–N | As–Se | As–As | Sb–As | Ta–As | Sb–Se | Ta–Se | Ta–Sb |
| --- | --- | --- | --- | --- | --- | --- | --- | --- | --- |
| 0.25 | 0.51 | 0.84 | 0.55 | 0.61 | 0.21 | 0.79 | 0.20 | 0.79 | 0.70 |
| 0.30 | 0.65 | 0.80 | 0.64 | 0.70 | 0.36 | 0.62 | 0.34 | 0.63 | 0.43 |
| 0.35 | 0.76 | 0.68 | 0.68 | 0.74 | 0.43 | 0.39 | 0.40 | 0.41 | 0.24 |
| 0.40 | 0.83 | 0.50 | 0.69 | 0.74 | 0.48 | 0.29 | 0.43 | 0.32 | 0.24 |
| 0.45 | 0.86 | 0.36 | 0.71 | 0.76 | 0.58 | 0.38 | 0.51 | 0.42 | 0.38 |
| 0.50 | 0.87 | 0.37 | 0.76 | 0.77 | 0.70 | 0.59 | 0.65 | 0.64 | 0.57 |
| 0.55 | 0.86 | 0.52 | 0.79 | 0.75 | 0.74 | 0.75 | 0.75 | 0.79 | 0.64 |
| 0.60 | 0.83 | 0.70 | 0.81 | 0.73 | 0.73 | 0.81 | 0.80 | 0.85 | 0.58 |
| 0.65 | 0.76 | 0.81 | 0.80 | 0.72 | 0.73 | 0.83 | 0.82 | 0.87 | 0.51 |
| 0.70 | 0.66 | 0.84 | 0.78 | 0.69 | 0.70 | 0.81 | 0.81 | 0.85 | 0.47 |
| 0.75 | 0.51 | 0.80 | 0.72 | 0.60 | 0.62 | 0.75 | 0.77 | 0.81 | 0.36 |

| Pair | Mean ELF where the density is least |
| --- | --- |
| N–N | 0.87 |
| Ta–N | 0.39 |
| As–Se | 0.74 |
| As–As | 0.76 |
| Sb–As | 0.71 |
| Ta–As | 0.55 |
| Sb–Se | 0.52 |
| Ta–Se | 0.43 |
| Ta–Sb | 0.46 |

Its maxima above 0.6 that lie over 0.45 Å from every nucleus mark bonding pairs, lone pairs, or the closed outer shell of an anion or a cation. One this close to a heavy atom can lie inside its core. In a void with almost no density the function is unreliable. This is the highest beside each site.

| Nearest site | ELF | Fractional position | Distance (Å) | Next nearest | Its distance (Å) |
| --- | --- | --- | --- | --- | --- |
| N1 | 0.97 | 0.458 0.575 0.679 | 0.73 | N6 | 1.83 |
| N10 | 0.97 | 0.250 0.725 0.529 | 0.75 | N8 | 1.84 |
| N12 | 0.97 | 0.750 0.325 0.636 | 0.71 | N13 | 1.81 |
| N15 | 0.97 | 0.167 0.025 0.650 | 0.75 | N5 | 1.85 |
| N11 | 0.97 | 0.167 0.288 0.521 | 0.77 | N14 | 1.87 |
| N17 | 0.97 | 0.542 0.150 0.421 | 0.67 | N2 | 1.77 |
| N13 | 0.97 | 0.625 0.112 0.593 | 0.69 | N12 | 1.79 |
| N3 | 0.97 | 0.083 0.038 0.493 | 0.73 | N16 | 1.82 |
| N8 | 0.97 | 0.917 0.562 0.571 | 0.75 | N10 | 1.84 |
| N2 | 0.97 | 0.750 0.000 0.336 | 0.73 | N17 | 1.82 |
| N16 | 0.97 | 0.708 0.850 0.507 | 0.77 | N3 | 1.87 |
| N14 | 0.97 | 0.500 0.425 0.464 | 0.69 | N11 | 1.78 |
| N6 | 0.97 | 0.375 0.775 0.736 | 0.69 | N1 | 1.79 |
| N5 | 0.97 | 0.833 0.825 0.657 | 0.76 | N15 | 1.86 |
| Se2 | 0.95 | 0.917 0.575 0.793 | 0.89 | As3 | 2.77 |
| Se6 | 0.94 | 0.417 0.362 0.036 | 0.94 | As4 | 2.87 |
| Se1 | 0.94 | 0.250 0.825 0.393 | 0.91 | N3 | 2.84 |
| Se5 | 0.93 | 0.708 0.938 0.071 | 0.87 | As1 | 2.79 |
| Se4 | 0.93 | 0.958 0.275 0.350 | 0.85 | N17 | 2.75 |
| Se8 | 0.93 | 0.042 0.750 0.879 | 0.93 | Se2 | 2.70 |
| As3 | 0.92 | 0.292 0.362 0.707 | 1.33 | N12 | 2.61 |
| Se3 | 0.91 | 0.125 0.600 0.043 | 0.82 | Sb3 | 2.59 |
| Se7 | 0.90 | 0.292 0.050 0.243 | 0.86 | Ta1 | 2.90 |
| As5 | 0.89 | 0.667 0.125 0.729 | 1.26 | N15 | 2.78 |
| Sb2 | 0.88 | 0.125 0.562 0.429 | 1.47 | N10 | 2.52 |
| N4 | 0.87 | 0.583 0.600 0.229 | 0.64 | Ta3 | 1.43 |
| As2 | 0.87 | 0.833 0.250 0.971 | 1.25 | Se6 | 3.05 |
| Ta4 | 0.86 | 0.042 0.512 0.186 | 0.46 | N18 | 1.79 |
| N18 | 0.86 | 0.958 0.400 0.179 | 0.68 | Ta4 | 1.48 |
| N7 | 0.86 | 0.542 0.862 0.207 | 0.65 | Ta2 | 1.56 |
| Ta3 | 0.86 | 0.625 0.688 0.264 | 0.48 | N4 | 1.77 |
| Ta2 | 0.86 | 0.042 0.800 0.150 | 0.49 | N7 | 1.87 |
| N9 | 0.86 | 0.083 0.638 0.193 | 0.66 | Ta4 | 1.47 |
| Ta5 | 0.86 | 0.625 0.425 0.271 | 0.48 | N18 | 1.99 |
| Ta1 | 0.85 | 0.000 0.225 0.207 | 0.46 | N18 | 1.91 |
| As1 | 0.85 | 0.208 0.988 0.021 | 0.88 | Se8 | 2.76 |
| As4 | 0.85 | 0.583 0.200 0.129 | 0.91 | Ta1 | 1.82 |
| Sb3 | 0.84 | 0.458 0.575 0.950 | 1.48 | Se3 | 3.20 |
| Sb4 | 0.84 | 0.375 0.362 0.921 | 1.49 | Se6 | 3.44 |
| Sb1 | 0.78 | 0.667 0.875 0.814 | 1.45 | N6 | 2.49 |

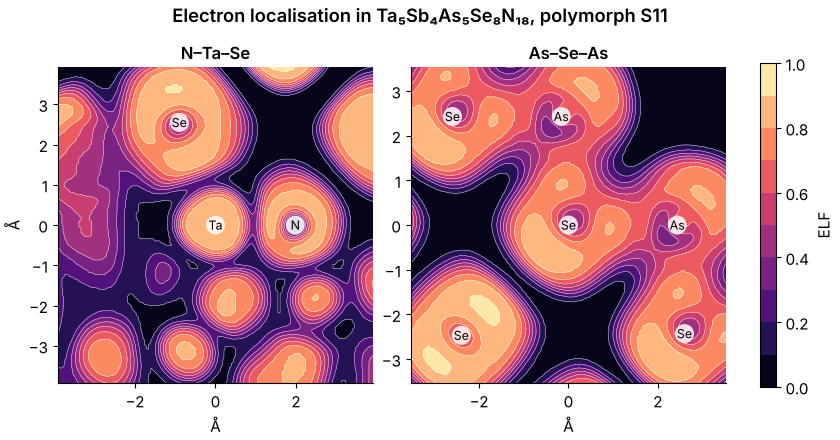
The electron localisation function of the valence electrons in planes through N–Ta–Se and As–Se–As. Atoms within 0.35 Å of a plane are labelled, and values inside their cores mean nothing. Any specks or ragged edges where the density is low are numerical noise.

VASP averages an electron's electrostatic energy in the smooth density over a small sphere round each nucleus. Between atoms of one element, a lower energy tends to bind the core electrons more tightly. It isn't a core level, which also feels exchange and correlation, and the true shape of the atom's own shells inside its sphere. So calculated core levels can split by more or less. These are VASP's values in eV, with the atoms in order of atomic number.

```
 average (electrostatic) potential at core
       1-126.5542       2-126.4188       3-126.3827       4-124.2338       5-126.6883
       6-126.5539       7-123.9811       8-126.5072       9-124.1683      10-126.5143
      11-126.4225      12-126.4777      13-126.4667      14-126.4362      15-126.6982
      16-126.3826      17-126.3991      18-124.2663      19 -39.5869      20 -39.3555
      21 -39.8829      22 -39.2822      23 -39.0219      24 -59.9361      25 -60.4817
      26 -59.7812      27 -59.9912      28 -60.0990      29 -60.1049      30 -59.8776
      31 -60.2478      32 -89.9183      33 -89.6564      34 -90.5981      35 -89.8257
      36 -98.2808      37 -99.3594      38 -99.2770      39 -99.3145      40 -98.8385
```

| Site | Energy at the core (eV) | Below the element's mean (eV) | Madelung potential of the Bader charges (V) | Of the nominal charges (V) |
| --- | --- | --- | --- | --- |
| Ta1 | -98.281 | -0.73 | -10.68 | +79.51 |
| Ta2 | -99.359 | +0.35 | -18.93 | +42.61 |
| Ta3 | -99.277 | +0.26 | -20.60 | -29.97 |
| Ta4 | -99.314 | +0.30 | -19.74 | +72.57 |
| Ta5 | -98.838 | -0.18 | -11.30 | +20.76 |
| Sb1 | -89.918 | -0.08 | -3.43 | +117.22 |
| Sb2 | -89.656 | -0.34 | +2.01 | -89.13 |
| Sb3 | -90.598 | +0.60 | -6.92 | +118.94 |
| Sb4 | -89.826 | -0.17 | -2.81 | +143.20 |
| As1 | -39.587 | +0.16 | -2.23 | +208.53 |
| As2 | -39.355 | -0.07 | +0.64 | +218.40 |
| As3 | -39.883 | +0.46 | -2.78 | -3.39 |
| As4 | -39.282 | -0.14 | +4.19 | +172.25 |
| As5 | -39.022 | -0.40 | +2.35 | +64.43 |
| Se1 | -59.936 | -0.13 | +7.52 | -70.19 |
| Se2 | -60.482 | +0.42 | +1.62 | +76.73 |
| Se3 | -59.781 | -0.28 | +10.12 | +163.64 |
| Se4 | -59.991 | -0.07 | +9.43 | -13.99 |
| Se5 | -60.099 | +0.03 | +7.81 | +175.37 |
| Se6 | -60.105 | +0.04 | +6.11 | +205.96 |
| Se7 | -59.878 | -0.19 | +9.11 | +93.21 |
| Se8 | -60.248 | +0.18 | +4.12 | +164.78 |
| N1 | -126.554 | +0.58 | -2.12 | -126.50 |
| N2 | -126.419 | +0.44 | -1.88 | -141.15 |
| N3 | -126.383 | +0.41 | -2.95 | -233.55 |
| N4 | -124.234 | -1.74 | +24.54 | +127.55 |
| N5 | -126.688 | +0.71 | -2.31 | -161.89 |
| N6 | -126.554 | +0.58 | -2.08 | -99.42 |
| N7 | -123.981 | -1.99 | +20.50 | +85.62 |
| N8 | -126.507 | +0.53 | -2.04 | -222.49 |
| N9 | -124.168 | -1.81 | +24.16 | +102.84 |
| N10 | -126.514 | +0.54 | -1.14 | -221.33 |
| N11 | -126.422 | +0.45 | -1.63 | -225.90 |
| N12 | -126.478 | +0.50 | -1.17 | -172.80 |
| N13 | -126.467 | +0.49 | -2.06 | -195.25 |
| N14 | -126.436 | +0.46 | -0.66 | -207.23 |
| N15 | -126.698 | +0.72 | -2.29 | -151.86 |
| N16 | -126.383 | +0.41 | -2.26 | -228.40 |
| N17 | -126.399 | +0.42 | -2.50 | -180.75 |
| N18 | -124.266 | -1.71 | +23.60 | +163.63 |

The Madelung potentials are Ewald sums over point charges at the other nuclei. A higher one binds electrons more tightly, but it leaves out the atom's own charge and the shapes of its neighbours, so it need not follow small shifts. Their energy, E = ½ Σ qV, is -4.63 eV per atom with the Bader charges and 129.44 with the nominal ones.

Maxima of the density away from the nuclei hold 0.003 electrons per atom, which are counted for no atom.

## Powder patterns and thermal motion of polymorph S11

DFT here is VASP in r²SCAN+rVV10.

The phonons here are calculated in the learned interatomic potential that was used for the structure search.

A powder pattern is how a laboratory would recognise the phase. The lines' places follow from the cell by Bragg's law, λ = 2d sin θ, and their strengths from the structure factor F = Σ f·exp(−2π² g·U·g)·exp(2πi g·r), summed over the atoms. Here g is the reciprocal vector of length 1/d, r an atom's place, U its tensor of mean square displacements, and f its scattering strength. For X-rays f starts at the atomic number and falls with sin θ/λ, and for neutrons it's a fixed length, which doesn't grow with the atomic number. Both come from standard tables for neutral, natural atoms. The wavelength is set to λ = 1.5406 Å (copper Kα₁) throughout.

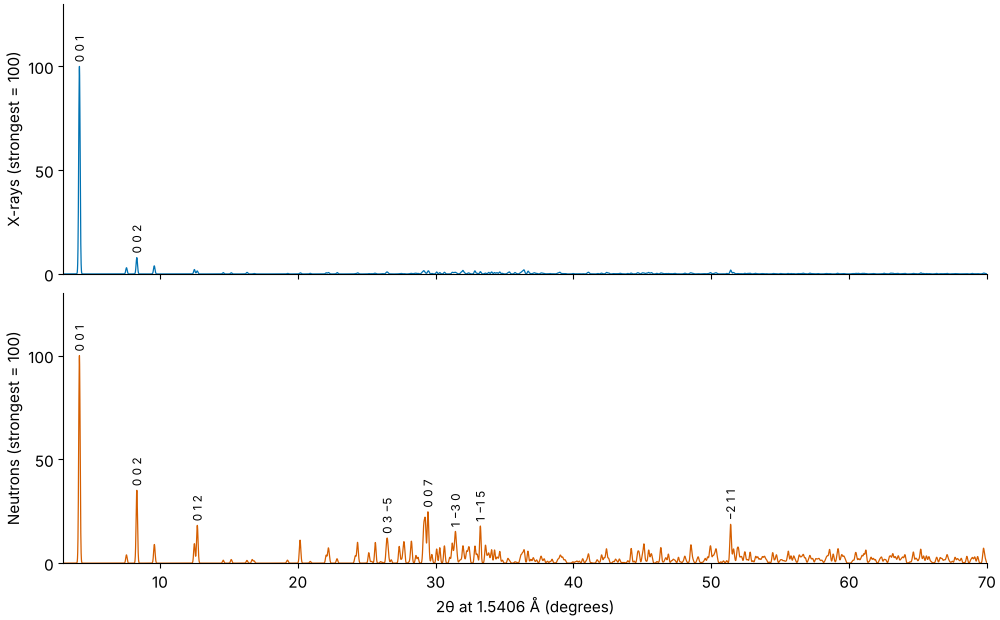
The calculated powder pattern of S11, for X-rays (top) and neutrons (bottom). Lines are given a full width of 0.12°, and some strong peaks are labelled, in the conventional cell of S11, by the reflection that adds the most at their top.

### Polymorph S11

DFT's static cell, in P1, has a = 3.555, b = 12.256 and c = 22.086 Å, with α = 105.2°, β = 93.0° and γ = 98.2°. No thermal expansion could be calculated for it, so that cell is used, and a warm sample's lines would shift.

Its harmonic phonons in the learned potential aren't all real as interpolated, so no thermal factors are applied, and the lines at high angles are too strong.

#### The strongest X-ray line, worked through

For 0 0 1, d = 21.2248 Å, so 2θ = 4.16° and sin θ/λ = 0.0236 per Å. Each element's sum is over its atoms in the calculated cell of 40, and holds their phases.

| Element | f (electrons) | Sum, real part | Imaginary part |
| --- | --- | --- | --- |
| N | 6.94 | −9.531 | −0.129 |
| As | 32.82 | 3.091 | −1.460 |
| Se | 33.83 | 3.171 | 2.700 |
| Sb | 50.75 | 1.571 | −0.966 |
| Ta | 72.68 | 1.231 | 4.661 |

Adding f times each sum gives |F| = 455.6 electrons. The line's strength is |F|² times the number of equivalent reflections, 2, times the Lorentz and polarisation factor (1 + cos²2θ)/(sin²θ·cos θ) = 1515.4. Neutrons have the same form without the factor 1 + cos²2θ.

#### Lines

From 2θ = 3.1° to 70°, 265 distinct reflections reach 1% of the strongest for X-rays or for neutrons. These are the 150 strongest. Reflections that overlap are listed apart.

| h k l | d (Å) | 2θ (°) | Equivalents | X-ray F (electrons) | X-ray strength (strongest = 100) | Neutron F (fm) | Neutron strength (strongest = 100) |
| --- | --- | --- | --- | --- | --- | --- | --- |
| 0 0 1 | 21.2248 | 4.16 | 2 | 455.6 | 100.0 | 45.8 | 100.0 |
| 0 1 0 | 11.6729 | 7.57 | 2 | 84.2 | 1.0 | 12.9 | 2.4 |
| 0 1 −1 | 11.6539 | 7.58 | 2 | 117.4 | 2.0 | 10.6 | 1.6 |
| 0 0 2 | 10.6124 | 8.32 | 2 | 256.6 | 7.9 | 54.3 | 35.1 |
| 0 1 1 | 9.2235 | 9.58 | 2 | 174.2 | 2.7 | 21.5 | 4.2 |
| 0 1 −2 | 9.1954 | 9.61 | 2 | 120.9 | 1.3 | 24.1 | 5.2 |
| 0 0 3 | 7.0749 | 12.50 | 2 | 201.1 | 2.1 | 42.0 | 9.4 |
| 0 1 2 | 6.9657 | 12.70 | 2 | 153.9 | 1.2 | 46.2 | 11.0 |
| 0 1 −3 | 6.9455 | 12.74 | 2 | 76.9 | 0.3 | 40.6 | 8.4 |
| 0 1 4 | 4.4006 | 20.16 | 2 | 107.4 | 0.2 | 66.9 | 9.3 |
| 0 1 −5 | 4.3914 | 20.21 | 2 | 133.1 | 0.3 | 33.8 | 2.4 |
| 0 3 −1 | 4.0264 | 22.06 | 2 | 165.4 | 0.4 | 35.7 | 2.2 |
| 0 2 3 | 3.9997 | 22.21 | 2 | 180.1 | 0.5 | 57.6 | 5.7 |
| 0 2 −5 | 3.9875 | 22.28 | 2 | 139.2 | 0.3 | 43.6 | 3.3 |
| 0 1 5 | 3.6807 | 24.16 | 2 | 93.7 | 0.1 | 39.9 | 2.3 |
| 0 3 1 | 3.6549 | 24.33 | 2 | 163.4 | 0.4 | 79.2 | 9.0 |
| 0 3 −4 | 3.6462 | 24.39 | 2 | 133.9 | 0.2 | 34.7 | 1.7 |
| 0 0 6 | 3.5375 | 25.15 | 2 | 116.2 | 0.2 | 61.0 | 5.0 |
| 0 2 −6 | 3.4728 | 25.63 | 2 | 124.9 | 0.2 | 85.5 | 9.5 |
| 0 3 2 | 3.3690 | 26.43 | 2 | 231.1 | 0.6 | 74.1 | 6.7 |
| 0 3 −5 | 3.3594 | 26.51 | 2 | 243.9 | 0.7 | 85.0 | 8.8 |
| −1 1 2 | 3.3491 | 26.59 | 2 | 119.2 | 0.2 | 43.5 | 2.3 |
| 1 1 −1 | 3.2563 | 27.37 | 2 | 58.3 | 0.0 | 81.9 | 7.7 |
| 1 1 −2 | 3.2231 | 27.65 | 2 | 65.5 | 0.0 | 72.1 | 5.9 |
| 1 1 0 | 3.2142 | 27.73 | 2 | 122.6 | 0.2 | 83.3 | 7.8 |
| −1 1 3 | 3.1632 | 28.19 | 2 | 108.4 | 0.1 | 44.6 | 2.2 |
| 0 1 6 | 3.1556 | 28.26 | 2 | 93.1 | 0.1 | 89.2 | 8.6 |
| 1 1 −3 | 3.1211 | 28.58 | 2 | 190.6 | 0.3 | 58.8 | 3.7 |
| 1 1 1 | 3.1051 | 28.73 | 2 | 166.3 | 0.3 | 51.5 | 2.8 |
| 0 3 −6 | 3.0651 | 29.11 | 2 | 295.5 | 0.8 | 82.8 | 7.0 |
| 0 2 5 | 3.0598 | 29.16 | 2 | 267.1 | 0.7 | 105.4 | 11.3 |
| 0 2 −7 | 3.0516 | 29.24 | 2 | 80.3 | 0.1 | 97.2 | 9.6 |
| −1 2 2 | 3.0483 | 29.27 | 2 | 189.6 | 0.3 | 101.3 | 10.4 |
| 0 4 −2 | 3.0326 | 29.43 | 2 | 230.8 | 0.5 | 82.1 | 6.8 |
| 0 0 7 | 3.0321 | 29.43 | 2 | 104.8 | 0.1 | 105.3 | 11.1 |
| 1 0 3 | 3.0288 | 29.47 | 2 | 212.8 | 0.4 | 68.9 | 4.7 |
| 1 −2 3 | 3.0247 | 29.51 | 2 | 315.2 | 0.9 | 80.1 | 6.4 |
| 0 4 −1 | 3.0034 | 29.72 | 2 | 75.3 | 0.0 | 55.1 | 3.0 |
| 1 1 −4 | 2.9683 | 30.08 | 2 | 333.3 | 0.9 | 84.0 | 6.8 |
| −1 1 4 | 2.9467 | 30.31 | 2 | 267.4 | 0.6 | 80.4 | 6.1 |
| 1 −1 4 | 2.9152 | 30.64 | 2 | 242.2 | 0.5 | 79.4 | 5.9 |
| 0 4 −4 | 2.9135 | 30.66 | 2 | 182.1 | 0.3 | 43.1 | 1.7 |
| −1 2 3 | 2.8795 | 31.03 | 2 | 45.2 | 0.0 | 55.4 | 2.8 |
| 1 2 −2 | 2.8649 | 31.19 | 2 | 100.7 | 0.1 | 73.3 | 4.8 |
| 1 2 −1 | 2.8621 | 31.23 | 2 | 256.0 | 0.5 | 71.8 | 4.6 |
| 1 −2 4 | 2.8518 | 31.34 | 2 | 270.1 | 0.6 | 74.5 | 4.9 |
| 1 −3 0 | 2.8430 | 31.44 | 2 | 294.2 | 0.7 | 124.0 | 13.6 |
| 1 −3 2 | 2.8347 | 31.54 | 2 | 46.9 | 0.0 | 70.1 | 4.3 |
| 0 3 4 | 2.7960 | 31.98 | 2 | 459.8 | 1.6 | 94.9 | 7.7 |
| −1 3 1 | 2.7733 | 32.25 | 2 | 51.5 | 0.0 | 79.8 | 5.4 |
| 1 1 3 | 2.7641 | 32.36 | 2 | 223.8 | 0.4 | 71.2 | 4.2 |
| 1 −3 3 | 2.7580 | 32.44 | 2 | 176.9 | 0.2 | 51.2 | 2.2 |
| 0 1 7 | 2.7579 | 32.44 | 2 | 71.2 | 0.0 | 62.0 | 3.2 |
| −1 1 5 | 2.7233 | 32.86 | 2 | 372.7 | 1.0 | 92.0 | 6.9 |
| 1 2 1 | 2.7129 | 32.99 | 2 | 151.3 | 0.2 | 51.3 | 2.1 |
| 0 2 −8 | 2.7088 | 33.04 | 2 | 151.4 | 0.2 | 54.5 | 2.4 |
| 1 −1 5 | 2.6923 | 33.25 | 2 | 312.1 | 0.7 | 137.9 | 15.2 |
| −1 2 4 | 2.6917 | 33.26 | 2 | 256.1 | 0.5 | 58.7 | 2.7 |
| −1 3 2 | 2.6654 | 33.60 | 2 | 193.0 | 0.3 | 54.9 | 2.4 |
| 1 −2 5 | 2.6626 | 33.63 | 2 | 164.9 | 0.2 | 92.0 | 6.6 |
| 0 0 8 | 2.6531 | 33.76 | 2 | 104.6 | 0.1 | 61.1 | 2.9 |
| 1 −3 4 | 2.6451 | 33.86 | 2 | 334.4 | 0.7 | 75.9 | 4.5 |
| 0 4 −6 | 2.6294 | 34.07 | 2 | 383.3 | 1.0 | 89.8 | 6.2 |
| 1 0 −6 | 2.6138 | 34.28 | 2 | 321.2 | 0.7 | 91.6 | 6.3 |
| 1 2 −5 | 2.6016 | 34.45 | 2 | 309.9 | 0.6 | 57.4 | 2.5 |
| 1 0 5 | 2.5859 | 34.66 | 2 | 356.0 | 0.8 | 83.9 | 5.2 |
| 0 3 5 | 2.5442 | 35.25 | 2 | 302.1 | 0.6 | 55.1 | 2.2 |
| 1 −1 6 | 2.4793 | 36.20 | 2 | 238.2 | 0.3 | 65.7 | 2.9 |
| 1 −2 6 | 2.4725 | 36.31 | 2 | 112.6 | 0.1 | 67.8 | 3.1 |
| 0 4 −7 | 2.4640 | 36.43 | 2 | 389.9 | 0.9 | 82.8 | 4.6 |
| 0 1 8 | 2.4472 | 36.69 | 2 | 98.0 | 0.1 | 78.9 | 4.1 |
| 0 2 7 | 2.4335 | 36.91 | 2 | 102.5 | 0.1 | 51.1 | 1.7 |
| −1 3 4 | 2.3867 | 37.66 | 2 | 170.4 | 0.2 | 58.3 | 2.2 |
| 1 −4 4 | 2.3731 | 37.88 | 2 | 209.6 | 0.2 | 57.3 | 2.1 |
| 1 3 1 | 2.3395 | 38.45 | 2 | 109.2 | 0.1 | 54.7 | 1.8 |
| 0 4 4 | 2.3059 | 39.03 | 2 | 358.7 | 0.6 | 58.4 | 2.0 |
| −1 4 2 | 2.3028 | 39.09 | 2 | 112.0 | 0.1 | 59.1 | 2.1 |
| 1 2 4 | 2.2949 | 39.22 | 2 | 167.7 | 0.1 | 62.6 | 2.3 |
| 1 0 −8 | 2.2167 | 40.67 | 2 | 156.5 | 0.1 | 55.9 | 1.7 |
| 1 0 7 | 2.1935 | 41.12 | 2 | 364.4 | 0.6 | 69.3 | 2.6 |
| 1 3 3 | 2.1385 | 42.23 | 2 | 71.3 | 0.0 | 59.4 | 1.8 |
| −1 1 8 | 2.1297 | 42.41 | 2 | 383.1 | 0.6 | 108.9 | 6.1 |
| 1 −5 4 | 2.0994 | 43.05 | 2 | 165.9 | 0.1 | 58.8 | 1.7 |
| 1 4 −5 | 2.0863 | 43.34 | 2 | 217.4 | 0.2 | 62.3 | 1.9 |
| 1 −5 5 | 2.0481 | 44.19 | 2 | 289.8 | 0.3 | 65.5 | 2.1 |
| 1 1 7 | 2.0477 | 44.19 | 2 | 174.6 | 0.1 | 84.5 | 3.4 |
| 1 0 −9 | 2.0466 | 44.22 | 2 | 28.6 | 0.0 | 61.5 | 1.8 |
| 1 3 4 | 2.0274 | 44.66 | 2 | 167.4 | 0.1 | 66.1 | 2.0 |
| 1 0 8 | 2.0259 | 44.69 | 2 | 311.0 | 0.3 | 74.8 | 2.6 |
| 1 2 −9 | 2.0225 | 44.77 | 2 | 111.4 | 0.0 | 80.4 | 3.0 |
| 0 6 −2 | 2.0132 | 44.99 | 2 | 233.7 | 0.2 | 65.2 | 2.0 |
| 1 2 6 | 2.0078 | 45.12 | 2 | 339.8 | 0.4 | 136.5 | 8.6 |
| 0 1 −11 | 1.9929 | 45.48 | 2 | 345.0 | 0.4 | 83.9 | 3.2 |
| 0 6 −1 | 1.9871 | 45.62 | 2 | 301.9 | 0.3 | 74.7 | 2.5 |
| 0 6 −5 | 1.9849 | 45.67 | 2 | 300.8 | 0.3 | 65.3 | 1.9 |
| −1 3 7 | 1.9572 | 46.35 | 2 | 358.7 | 0.4 | 122.2 | 6.6 |
| 0 6 −6 | 1.9423 | 46.73 | 2 | 241.8 | 0.2 | 69.5 | 2.1 |
| 1 −3 9 | 1.9360 | 46.89 | 2 | 262.2 | 0.2 | 100.4 | 4.3 |
| 1 −5 7 | 1.9079 | 47.63 | 2 | 140.8 | 0.1 | 82.0 | 2.8 |
| 1 2 −10 | 1.8907 | 48.08 | 2 | 333.3 | 0.3 | 71.0 | 2.1 |
| 1 4 3 | 1.8746 | 48.52 | 2 | 236.8 | 0.2 | 87.2 | 3.1 |
| −1 4 6 | 1.8741 | 48.54 | 2 | 238.4 | 0.2 | 99.6 | 4.0 |
| 1 −6 2 | 1.8712 | 48.62 | 2 | 252.2 | 0.2 | 72.3 | 2.1 |
| 1 −4 9 | 1.8554 | 49.06 | 2 | 166.8 | 0.1 | 79.9 | 2.5 |
| 0 2 −12 | 1.8371 | 49.58 | 2 | 198.6 | 0.1 | 68.0 | 1.8 |
| 1 −2 10 | 1.8315 | 49.74 | 2 | 160.0 | 0.1 | 74.2 | 2.1 |
| 1 −6 5 | 1.8251 | 49.93 | 2 | 241.6 | 0.2 | 92.1 | 3.3 |
| 0 6 −8 | 1.8231 | 49.99 | 2 | 239.1 | 0.2 | 94.8 | 3.5 |
| 1 3 −10 | 1.8184 | 50.13 | 2 | 177.6 | 0.1 | 92.1 | 3.3 |
| 1 5 −6 | 1.8146 | 50.24 | 2 | 319.8 | 0.3 | 99.3 | 3.8 |
| 1 −3 10 | 1.8110 | 50.35 | 2 | 404.3 | 0.4 | 118.6 | 5.4 |
| −2 1 1 | 1.7764 | 51.39 | 2 | 706.8 | 1.3 | 195.5 | 14.1 |
| 2 −1 0 | 1.7748 | 51.45 | 2 | 555.1 | 0.8 | 135.3 | 6.8 |
| 1 2 −11 | 1.7693 | 51.62 | 2 | 357.3 | 0.3 | 86.9 | 2.8 |
| −1 4 7 | 1.7682 | 51.65 | 2 | 199.4 | 0.1 | 83.5 | 2.6 |
| 2 −1 1 | 1.7608 | 51.88 | 2 | 201.1 | 0.1 | 110.7 | 4.5 |
| 2 −2 0 | 1.7579 | 51.98 | 2 | 127.2 | 0.0 | 87.7 | 2.8 |
| 0 6 3 | 1.7576 | 51.99 | 2 | 153.4 | 0.1 | 73.5 | 2.0 |
| 2 −2 1 | 1.7502 | 52.22 | 2 | 101.0 | 0.0 | 76.7 | 2.1 |
| −2 1 3 | 1.7434 | 52.44 | 2 | 232.7 | 0.1 | 76.1 | 2.1 |
| 0 7 −3 | 1.7317 | 52.82 | 2 | 258.9 | 0.2 | 84.1 | 2.5 |
| 0 7 −4 | 1.7312 | 52.84 | 2 | 197.5 | 0.1 | 69.8 | 1.7 |
| 0 7 −5 | 1.7194 | 53.23 | 2 | 224.4 | 0.1 | 78.6 | 2.2 |
| 1 3 −11 | 1.7151 | 53.37 | 2 | 135.3 | 0.0 | 77.6 | 2.1 |
| 1 −1 11 | 1.6833 | 54.47 | 2 | 166.2 | 0.1 | 113.6 | 4.3 |
| −1 5 6 | 1.6760 | 54.72 | 2 | 125.2 | 0.0 | 80.9 | 2.2 |
| 1 −4 11 | 1.6513 | 55.61 | 2 | 194.2 | 0.1 | 113.4 | 4.2 |
| 0 5 −12 | 1.6409 | 55.99 | 2 | 161.5 | 0.1 | 79.3 | 2.0 |
| 1 6 −1 | 1.6224 | 56.69 | 2 | 332.0 | 0.2 | 81.2 | 2.1 |
| 1 −7 0 | 1.6106 | 57.15 | 2 | 332.5 | 0.2 | 82.3 | 2.1 |
| 2 1 3 | 1.5995 | 57.58 | 2 | 116.3 | 0.0 | 78.3 | 1.9 |
| 0 2 12 | 1.5778 | 58.45 | 2 | 198.9 | 0.1 | 94.5 | 2.7 |
| −1 4 9 | 1.5744 | 58.58 | 2 | 230.5 | 0.1 | 123.9 | 4.6 |
| 1 −1 12 | 1.5727 | 58.65 | 2 | 171.3 | 0.1 | 82.1 | 2.0 |
| 2 0 5 | 1.5682 | 58.84 | 2 | 45.7 | 0.0 | 78.9 | 1.9 |
| 1 −4 12 | 1.5589 | 59.23 | 2 | 147.5 | 0.0 | 93.0 | 2.5 |
| 0 1 −14 | 1.5586 | 59.24 | 2 | 26.3 | 0.0 | 79.5 | 1.9 |
| 2 −4 5 | 1.5494 | 59.62 | 2 | 290.3 | 0.2 | 90.0 | 2.4 |
| 0 4 10 | 1.5299 | 60.46 | 2 | 157.5 | 0.0 | 85.1 | 2.1 |
| 0 0 14 | 1.5161 | 61.07 | 2 | 84.1 | 0.0 | 89.6 | 2.3 |
| −1 4 10 | 1.4876 | 62.37 | 2 | 258.8 | 0.1 | 88.2 | 2.1 |
| 2 −5 6 | 1.4522 | 64.07 | 2 | 359.1 | 0.2 | 91.5 | 2.2 |
| 2 −1 8 | 1.4402 | 64.67 | 2 | 55.4 | 0.0 | 91.4 | 2.2 |
| −2 4 6 | 1.4398 | 64.69 | 2 | 148.0 | 0.0 | 85.5 | 1.9 |
| 1 3 10 | 1.4369 | 64.83 | 2 | 262.4 | 0.1 | 87.1 | 2.0 |
| 2 3 −8 | 1.4300 | 65.18 | 2 | 264.9 | 0.1 | 111.6 | 3.2 |
| 2 −5 7 | 1.4184 | 65.79 | 2 | 176.7 | 0.0 | 88.0 | 2.0 |
| 0 3 −16 | 1.3750 | 68.14 | 2 | 214.4 | 0.1 | 86.3 | 1.8 |
| 0 4 −16 | 1.3544 | 69.33 | 2 | 161.5 | 0.0 | 95.5 | 2.1 |
| 0 9 −5 | 1.3470 | 69.76 | 2 | 220.9 | 0.1 | 98.2 | 2.3 |

### Limits

Texture, absorption, anomalous scattering and diffuse scattering are left out. The peaks' angles have no error bar, since the learned potential's relaxed structure is too far from DFT's for their lines to be compared. No thermal factors or expansion could be calculated for S11, since too many of its interpolated phonons in the learned potential are imaginary.

## Optical properties of Ta5Sb4As5Se8N18 in polymorph S11

It is one ordered structure, in space group P1.

#### Set-up

The cell has 40 atoms, and these vectors in Å, which fix the axes x, y and z and all fractional coordinates: a₁ = (3.5546, 0.0001, 0.0015); a₂ = (-1.7537, 12.1303, 0.0008); a₃ = (-1.1498, -6.0025, 21.2235). The ground state is that of r²SCAN+rVV10 in VASP, at 600 eV on a 10×3×2 mesh, with 338 valence electrons.

```
       N       E                     dE             d eps       ncg     rms          rms(c)
DAV:   1    -0.715690109417E+03   -0.71569E+03   -0.12510E+01 23128   0.196E+01    0.793E+01
DAV:   2    -0.715438252922E+03    0.25186E+00   -0.15613E+00 25384   0.100E+01    0.523E+01
DAV:   3    -0.715559299162E+03   -0.12105E+00   -0.10010E+00 25008   0.751E+00    0.289E+00
DAV:   4    -0.715428788652E+03    0.13051E+00   -0.43194E-01 24688   0.387E+00    0.895E-01
DAV:   5    -0.715428407374E+03    0.38128E-03   -0.12257E-01 25616   0.182E+00    0.111E+00
DAV:   6    -0.715429628788E+03   -0.12214E-02   -0.41120E-02 25528   0.954E-01    0.376E-01
DAV:   7    -0.715429846684E+03   -0.21790E-03   -0.83263E-03 24656   0.668E-01    0.157E-01
DAV:   8    -0.715430052324E+03   -0.20564E-03   -0.30868E-03 24288   0.249E-01    0.104E-01
DAV:   9    -0.715430098129E+03   -0.45805E-04   -0.10010E-03 21920   0.184E-01    0.265E-02
DAV:  10    -0.715430122007E+03   -0.23879E-04   -0.33019E-04 16944   0.952E-02    0.250E-02
DAV:  11    -0.715430124889E+03   -0.28815E-05   -0.10595E-04 13528   0.712E-02
   1 F= -.71543012E+03 E0= -.71541721E+03  d E =-.258212E-01
```

Its density was then held while many empty bands were found on other meshes. ε₂ is the sum of the squared dipoles of all the vertical transitions at each energy, broadened by Gaussians of 0.2 eV, and ε₁ follows from it by the Kramers–Kronig relation. This treats electrons and holes as independent, so it has no excitons, no local fields and no transitions that need a phonon. These are the optical run's main settings.

```
ENCUT = 600
NBANDS = 427
ISMEAR = 0
SIGMA = 0.2
METAGGA = R2SCAN
LUSE_VDW = True
BPARAM = 11.95
CPARAM = 0.0093
ICHARG = 11
LOPTICS = True
OMEGAMAX = 120
NEDOS = 12001
CSHIFT = 0.01
```

#### Convergence

Bands cross the Fermi level, so there is no gap, and the free electrons screen light with a plasma energy ωp, which their velocities at the Fermi level set. The run has no spin. Magnetic order or a larger cell, which it doesn't allow, could open a gap. A run is complete up to its top band's lowest level, measured from the Fermi level, and VASP rounds the number of bands up to suit its processors.

On the 5×2×2 mesh VASP gives this tensor of ωp², in eV²:

```
 plasma frequency squared (from intraband transitions)
       1.792       0.075       0.001
       0.075       0.027       0.000
       0.001       0.000       0.000
```

On the 6×2×2 mesh VASP gives this tensor of ωp², in eV²:

```
 plasma frequency squared (from intraband transitions)
       9.382       0.006       0.004
       0.006       0.031       0.000
       0.004       0.000       0.000
```

On the 7×2×2 mesh VASP gives this tensor of ωp², in eV²:

```
 plasma frequency squared (from intraband transitions)
       5.559      -0.021       0.002
      -0.021       0.017      -0.000
       0.002      -0.000       0.000
```

| Mesh | Distinct points | Bands | Complete to (eV) | ωp² along x (eV²) | Along y | Along z |
| --- | --- | --- | --- | --- | --- | --- |
| 5×2×2 | 12 | 432 | 22.46 | 1.79 | 0.03 | 0.00 |
| 6×2×2 | 16 | 432 | 22.48 | 9.38 | 0.03 | 0.00 |
| 7×2×2 | 16 | 432 | 22.52 | 5.56 | 0.02 | 0.00 |

A metal's sums are rough, so the meshes are averaged. The free electrons add −ωp² / (ω (ω + iγ)) to the tensor, with an assumed damping γ of 0.1 eV. VASP's mean ωp² is 1.868 eV², whose root is 1.37 eV.

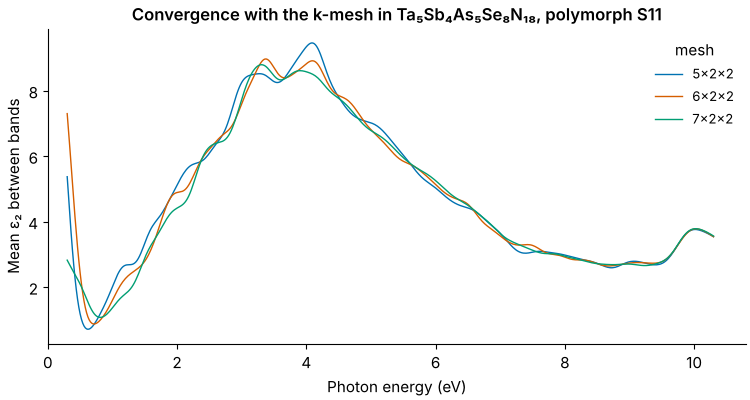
The mean ε₂ of transitions between bands on each k-mesh, as calculated, with no shift and no further smoothing.

#### The spectrum

 These are rows of VASP's imaginary part, every 0.1 eV and then every 0.5, on the 7×2×2 mesh, which has only the transitions between bands.

```
  frequency dependent IMAGINARY DIELECTRIC FUNCTION (independent particle, no local field effects) density-density
     E(ev)      X         Y         Z
    0.100000    3.616532    1.869466    0.762306
    0.200000    4.623693    3.060909    1.184796
    0.300000    3.997369    3.290896    1.191040
    0.400000    3.435635    2.929993    1.010441
    0.500000    3.006155    2.398000    0.875383
    0.600000    2.287831    1.813213    0.822479
    0.700000    1.529104    1.363465    0.816480
    0.800000    1.202300    1.188223    0.843098
    0.900000    1.338911    1.219396    0.902672
    1.000000    1.652919    1.389898    1.064391
    1.100000    1.882400    1.577445    1.379004
    1.200000    1.991579    1.661612    1.733847
    1.300000    2.249587    1.810680    1.952310
    1.400000    2.893955    2.323253    1.962458
    1.500000    3.671272    3.137233    1.866878
    1.600000    4.227355    3.797805    1.850795
    1.700000    4.681253    4.108569    2.042298
    1.800000    5.092449    4.319928    2.461656
    1.900000    5.162993    4.629517    2.966745
    2.000000    4.949617    4.960118    3.339038
    2.100000    4.897922    5.191833    3.548161
    2.200000    5.214548    5.563735    3.834725
    2.300000    5.678842    6.310217    4.357163
    2.400000    5.989477    7.087568    4.886865
    2.500000    6.126054    7.523951    5.190109
    2.600000    6.128666    7.674381    5.379065
    2.700000    5.989958    7.769252    5.602016
    2.800000    6.036726    8.004334    5.889619
    2.900000    6.703793    8.349954    6.263227
    3.000000    7.862047    8.719902    6.635735
    3.100000    8.950178    9.157251    6.815200
    3.200000    9.700100    9.529940    6.766450
    3.300000   10.113713    9.595059    6.680156
    3.400000   10.010221    9.418548    6.656705
    3.500000    9.410827    9.318632    6.645915
    3.600000    8.855607    9.436528    6.700779
    3.700000    8.763965    9.586225    6.882792
    3.800000    9.012632    9.576833    7.075783
    3.900000    9.298959    9.418562    7.124754
    4.000000    9.523632    9.208622    7.008091
    4.100000    9.679124    9.011179    6.816529
    4.200000    9.562449    8.849201    6.639210
    4.300000    9.077048    8.741503    6.544348
    4.400000    8.537533    8.622719    6.597201
    4.500000    8.201938    8.345722    6.763972
    4.600000    8.007600    7.933370    6.878919
    4.700000    7.791890    7.534225    6.857209
    4.800000    7.464931    7.190125    6.808933
    4.900000    7.066300    6.938059    6.814521
    5.000000    6.699708    6.845504    6.808800
    5.100000    6.419993    6.839793    6.735765
    5.200000    6.203024    6.763546    6.621882
    5.300000    5.976208    6.559102    6.519006
    5.400000    5.686674    6.279632    6.479211
    5.500000    5.369148    6.008200    6.492768
    5.600000    5.124881    5.804955    6.442163
    5.700000    5.026049    5.685190    6.242700
    5.800000    5.033094    5.609005    5.960198
    5.900000    4.997201    5.529428    5.704276
    6.000000    4.823179    5.432883    5.510576
    6.100000    4.583006    5.300334    5.346743
    6.200000    4.405170    5.112584    5.174428
    6.300000    4.354373    4.887020    4.995492
    6.400000    4.381090    4.666581    4.828108
    6.500000    4.343673    4.491732    4.669195
    6.600000    4.164880    4.378118    4.504543
    6.700000    3.914484    4.303443    4.334925
    6.800000    3.681121    4.222675    4.147974
    6.900000    3.481766    4.086690    3.924054
    7.000000    3.318365    3.886541    3.708771
    7.100000    3.206648    3.677664    3.564648
    7.200000    3.139665    3.504531    3.483117
    7.300000    3.100458    3.338185    3.432020
    7.400000    3.081170    3.153444    3.391801
    7.500000    3.047519    2.992776    3.346304
    7.600000    2.970484    2.896840    3.312955
    7.700000    2.886233    2.867850    3.327487
    7.800000    2.830055    2.894511    3.344996
    7.900000    2.780662    2.950014    3.270430
    8.000000    2.734399    2.990906    3.115589
    8.100000    2.720845    2.984895    2.978515
    8.200000    2.725977    2.937596    2.891992
    8.300000    2.721478    2.878048    2.809459
    8.400000    2.707264    2.829753    2.721675
    8.500000    2.672088    2.804603    2.679167
    8.600000    2.611117    2.786963    2.703323
    8.700000    2.555287    2.744664    2.770023
    8.800000    2.540571    2.684129    2.846559
    8.900000    2.555260    2.649176    2.903339
    9.000000    2.532762    2.663061    2.923437
    9.100000    2.450573    2.697576    2.910720
    9.200000    2.375826    2.723776    2.888761
    9.300000    2.363841    2.771826    2.868758
    9.400000    2.400735    2.892642    2.831056
    9.500000    2.448234    3.111269    2.776640
    9.600000    2.498205    3.468163    2.777030
    9.700000    2.580327    3.998447    2.894941
    9.800000    2.690736    4.602663    3.082279
    9.900000    2.770425    5.060902    3.241698
   10.000000    2.784654    5.250935    3.316138
   10.100000    2.743386    5.239976    3.302193
   10.200000    2.663293    5.132763    3.241456
   10.300000    2.564910    4.958043    3.166252
   10.500000    2.409207    4.326649    2.880683
   11.000000    1.893248    2.241098    1.955313
   11.500000    1.436689    1.418159    1.621033
   12.000000    1.623718    1.264437    1.867064
   12.500000    2.163376    1.536925    2.057017
   13.000000    1.483370    1.155898    1.569561
   13.500000    0.895488    0.878845    0.974384
   14.000000    0.854816    0.784815    0.861583
   14.500000    0.850113    0.710519    0.804709
   15.000000    0.792224    0.632488    0.774831
   15.500000    0.719975    0.593693    0.691380
   16.000000    0.670312    0.571957    0.649712
   16.500000    0.665528    0.547408    0.615078
   17.000000    0.632974    0.522365    0.574264
   17.500000    0.619468    0.492043    0.535190
   18.000000    0.576836    0.462969    0.523663
   18.500000    0.526561    0.444718    0.499271
   19.000000    0.450643    0.407093    0.456085
   19.500000    0.413044    0.379036    0.429810
   20.000000    0.388254    0.374518    0.398141
   20.500000    0.359812    0.350716    0.366408
   21.000000    0.347587    0.344102    0.365471
   21.500000    0.326431    0.328049    0.345245
   22.000000    0.313445    0.321995    0.324850
```

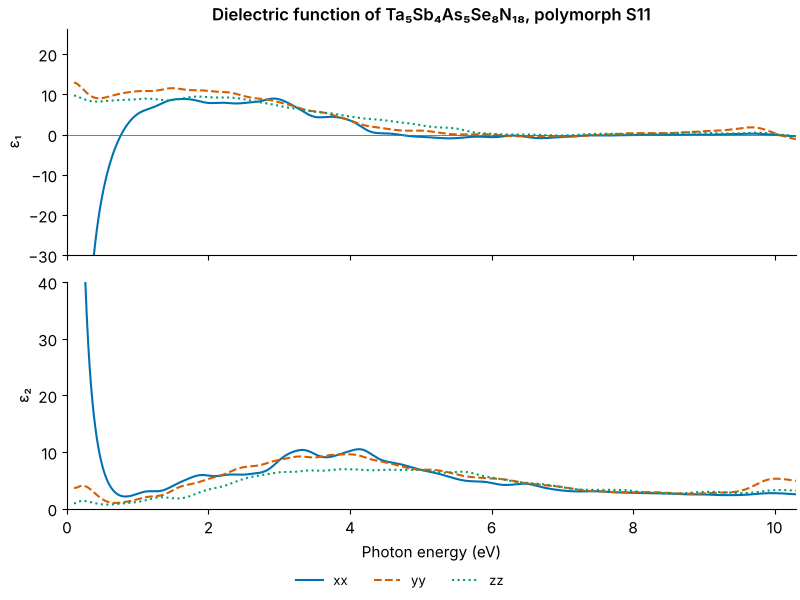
The real (top) and imaginary (bottom) diagonal parts of the dielectric tensor from independent transitions in r²SCAN+rVV10, with the free electrons' term. It is drawn from 0.1 eV, with the scales cut.

The table gives the tensor that results, in the axes above, each value as a mean over 0.02 eV. The complex index is n + ik = √ε, the absorption coefficient is α = 4πk/λ, and the reflectance face on is |(√ε − 1)/(√ε + 1)|². In the table n, k and α are those of the mean of the tensor's diagonal, and R is the mean over its three principal polarisations.

| Energy (eV) | ε₁ xx | ε₁ yy | ε₁ zz | ε₂ xx | ε₂ yy | ε₂ zz | n | k | α (1/µm) | R (%) |
| --- | --- | --- | --- | --- | --- | --- | --- | --- | --- | --- |
| 0.2 | -97.19 | 11.74 | 9.05 | 69.88 | 4.02 | 1.35 | 2.267 | 5.532 | 11.21 | 48.9 |
| 0.3 | -47.92 | 10.04 | 8.44 | 29.18 | 3.72 | 1.28 | 1.616 | 3.525 | 10.72 | 46.6 |
| 0.4 | -26.86 | 9.11 | 8.19 | 14.43 | 2.67 | 0.98 | 1.347 | 2.236 | 9.07 | 44.7 |
| 0.5 | -15.10 | 9.06 | 8.25 | 7.57 | 1.68 | 0.77 | 1.442 | 1.159 | 5.87 | 43.3 |
| 0.6 | -7.62 | 9.46 | 8.40 | 4.23 | 1.14 | 0.74 | 1.922 | 0.530 | 3.22 | 41.2 |
| 0.7 | -2.53 | 9.93 | 8.52 | 2.69 | 1.02 | 0.83 | 2.327 | 0.325 | 2.31 | 34.0 |
| 0.8 | 1.04 | 10.30 | 8.60 | 2.18 | 1.15 | 0.95 | 2.593 | 0.275 | 2.23 | 21.7 |
| 0.9 | 3.52 | 10.57 | 8.67 | 2.27 | 1.37 | 1.06 | 2.769 | 0.283 | 2.58 | 22.2 |
| 1.0 | 5.11 | 10.76 | 8.80 | 2.66 | 1.68 | 1.20 | 2.885 | 0.320 | 3.25 | 24.0 |
| 1.1 | 6.02 | 10.81 | 8.90 | 3.01 | 2.00 | 1.46 | 2.951 | 0.366 | 4.08 | 25.1 |
| 1.2 | 6.64 | 10.81 | 8.87 | 3.09 | 2.17 | 1.79 | 2.988 | 0.393 | 4.78 | 25.6 |
| 1.3 | 7.39 | 11.00 | 8.67 | 3.11 | 2.28 | 2.00 | 3.031 | 0.406 | 5.36 | 26.1 |
| 1.4 | 8.18 | 11.35 | 8.49 | 3.44 | 2.64 | 1.98 | 3.087 | 0.435 | 6.17 | 26.9 |
| 1.5 | 8.68 | 11.51 | 8.54 | 4.06 | 3.29 | 1.84 | 3.133 | 0.489 | 7.44 | 27.6 |
| 1.6 | 8.82 | 11.33 | 8.83 | 4.68 | 3.88 | 1.83 | 3.156 | 0.549 | 8.90 | 28.2 |
| 1.7 | 8.80 | 11.09 | 9.19 | 5.22 | 4.22 | 2.07 | 3.171 | 0.605 | 10.42 | 28.7 |
| 1.8 | 8.57 | 10.99 | 9.40 | 5.71 | 4.48 | 2.53 | 3.178 | 0.667 | 12.17 | 29.2 |
| 1.9 | 8.14 | 10.96 | 9.39 | 5.95 | 4.84 | 3.02 | 3.167 | 0.727 | 13.99 | 29.4 |
| 2.0 | 7.84 | 10.84 | 9.27 | 5.86 | 5.26 | 3.38 | 3.148 | 0.768 | 15.56 | 29.4 |
| 2.1 | 7.85 | 10.67 | 9.19 | 5.76 | 5.62 | 3.65 | 3.142 | 0.797 | 16.97 | 29.4 |
| 2.2 | 7.90 | 10.57 | 9.20 | 5.89 | 5.98 | 3.94 | 3.150 | 0.837 | 18.65 | 29.8 |
| 2.3 | 7.79 | 10.42 | 9.19 | 6.03 | 6.50 | 4.36 | 3.151 | 0.893 | 20.82 | 30.1 |
| 2.4 | 7.71 | 10.05 | 9.04 | 6.01 | 7.02 | 4.84 | 3.137 | 0.950 | 23.10 | 30.3 |
| 2.5 | 7.83 | 9.57 | 8.76 | 6.01 | 7.35 | 5.27 | 3.116 | 0.996 | 25.25 | 30.5 |
| 2.6 | 7.98 | 9.16 | 8.42 | 6.15 | 7.49 | 5.60 | 3.097 | 1.035 | 27.27 | 30.6 |
| 2.7 | 8.17 | 8.94 | 8.08 | 6.31 | 7.63 | 5.83 | 3.088 | 1.067 | 29.19 | 30.7 |
| 2.8 | 8.56 | 8.77 | 7.79 | 6.62 | 7.94 | 6.02 | 3.098 | 1.107 | 31.42 | 31.2 |
| 2.9 | 8.92 | 8.44 | 7.50 | 7.43 | 8.33 | 6.25 | 3.111 | 1.179 | 34.65 | 31.9 |
| 3.0 | 8.76 | 8.01 | 7.12 | 8.55 | 8.63 | 6.44 | 3.095 | 1.272 | 38.67 | 32.6 |
| 3.1 | 8.06 | 7.57 | 6.75 | 9.48 | 8.88 | 6.49 | 3.050 | 1.358 | 42.67 | 33.0 |
| 3.2 | 7.15 | 7.07 | 6.51 | 10.06 | 9.12 | 6.50 | 2.992 | 1.430 | 46.39 | 33.3 |
| 3.3 | 6.13 | 6.48 | 6.31 | 10.36 | 9.22 | 6.62 | 2.922 | 1.494 | 49.97 | 33.5 |
| 3.4 | 5.07 | 6.00 | 5.99 | 10.22 | 9.12 | 6.75 | 2.836 | 1.534 | 52.85 | 33.5 |
| 3.5 | 4.39 | 5.75 | 5.66 | 9.66 | 9.05 | 6.74 | 2.762 | 1.536 | 54.49 | 33.1 |
| 3.6 | 4.28 | 5.54 | 5.47 | 9.17 | 9.21 | 6.69 | 2.728 | 1.532 | 55.88 | 32.8 |
| 3.7 | 4.39 | 5.13 | 5.33 | 9.10 | 9.44 | 6.78 | 2.715 | 1.555 | 58.30 | 33.0 |
| 3.8 | 4.35 | 4.61 | 5.08 | 9.40 | 9.56 | 6.92 | 2.692 | 1.602 | 61.70 | 33.4 |
| 3.9 | 4.03 | 4.08 | 4.76 | 9.79 | 9.60 | 6.97 | 2.653 | 1.656 | 65.47 | 33.9 |
| 4.0 | 3.49 | 3.51 | 4.47 | 10.19 | 9.60 | 6.96 | 2.601 | 1.715 | 69.51 | 34.5 |
| 4.1 | 2.62 | 2.87 | 4.21 | 10.49 | 9.47 | 6.93 | 2.526 | 1.774 | 73.72 | 35.0 |
| 4.2 | 1.50 | 2.31 | 3.98 | 10.33 | 9.12 | 6.85 | 2.423 | 1.809 | 77.02 | 35.3 |
| 4.3 | 0.65 | 1.98 | 3.83 | 9.63 | 8.72 | 6.79 | 2.324 | 1.803 | 78.57 | 35.2 |
| 4.4 | 0.34 | 1.75 | 3.70 | 8.86 | 8.43 | 6.81 | 2.257 | 1.779 | 79.35 | 34.8 |
| 4.5 | 0.28 | 1.48 | 3.50 | 8.38 | 8.19 | 6.87 | 2.209 | 1.768 | 80.64 | 34.6 |
| 4.6 | 0.17 | 1.22 | 3.25 | 8.13 | 7.89 | 6.88 | 2.160 | 1.766 | 82.34 | 34.5 |
| 4.7 | -0.05 | 1.03 | 3.04 | 7.89 | 7.56 | 6.84 | 2.108 | 1.762 | 83.94 | 34.4 |
| 4.8 | -0.30 | 0.94 | 2.86 | 7.57 | 7.23 | 6.84 | 2.058 | 1.753 | 85.27 | 34.2 |
| 4.9 | -0.48 | 0.95 | 2.61 | 7.21 | 6.99 | 6.88 | 2.016 | 1.742 | 86.52 | 34.1 |
| 5.0 | -0.58 | 0.97 | 2.30 | 6.88 | 6.90 | 6.84 | 1.978 | 1.737 | 88.03 | 34.0 |
| 5.1 | -0.67 | 0.85 | 2.02 | 6.60 | 6.89 | 6.71 | 1.937 | 1.738 | 89.83 | 34.0 |
| 5.2 | -0.79 | 0.62 | 1.82 | 6.33 | 6.83 | 6.53 | 1.889 | 1.737 | 91.54 | 34.0 |
| 5.3 | -0.91 | 0.36 | 1.73 | 6.01 | 6.66 | 6.39 | 1.839 | 1.728 | 92.81 | 34.0 |
| 5.4 | -0.96 | 0.14 | 1.67 | 5.64 | 6.39 | 6.38 | 1.793 | 1.711 | 93.67 | 33.9 |
| 5.5 | -0.90 | 0.03 | 1.50 | 5.28 | 6.08 | 6.49 | 1.755 | 1.695 | 94.47 | 33.6 |
| 5.6 | -0.76 | 0.02 | 1.13 | 5.01 | 5.80 | 6.53 | 1.719 | 1.681 | 95.42 | 33.3 |
| 5.7 | -0.60 | 0.06 | 0.70 | 4.86 | 5.61 | 6.37 | 1.683 | 1.668 | 96.34 | 32.9 |
| 5.8 | -0.53 | 0.08 | 0.41 | 4.82 | 5.50 | 6.04 | 1.649 | 1.653 | 97.20 | 32.6 |
| 5.9 | -0.60 | 0.06 | 0.28 | 4.75 | 5.43 | 5.74 | 1.616 | 1.641 | 98.16 | 32.4 |
| 6.0 | -0.66 | -0.01 | 0.20 | 4.54 | 5.37 | 5.52 | 1.579 | 1.628 | 99.00 | 32.3 |
| 6.1 | -0.58 | -0.13 | 0.09 | 4.30 | 5.28 | 5.31 | 1.543 | 1.609 | 99.45 | 32.0 |
| 6.2 | -0.39 | -0.29 | 0.01 | 4.19 | 5.14 | 5.07 | 1.514 | 1.586 | 99.65 | 31.5 |
| 6.3 | -0.27 | -0.41 | 0.00 | 4.26 | 4.92 | 4.85 | 1.492 | 1.567 | 100.04 | 31.1 |
| 6.4 | -0.34 | -0.45 | 0.01 | 4.39 | 4.68 | 4.68 | 1.472 | 1.557 | 101.00 | 31.0 |
| 6.5 | -0.59 | -0.42 | 0.01 | 4.40 | 4.49 | 4.57 | 1.443 | 1.554 | 102.39 | 31.2 |
| 6.6 | -0.83 | -0.40 | -0.04 | 4.18 | 4.35 | 4.47 | 1.402 | 1.545 | 103.37 | 31.4 |
| 6.7 | -0.90 | -0.40 | -0.10 | 3.85 | 4.23 | 4.35 | 1.360 | 1.523 | 103.42 | 31.3 |
| 6.8 | -0.84 | -0.41 | -0.18 | 3.57 | 4.11 | 4.21 | 1.326 | 1.495 | 103.02 | 30.8 |
| 6.9 | -0.74 | -0.45 | -0.24 | 3.38 | 4.00 | 4.01 | 1.294 | 1.466 | 102.54 | 30.3 |
| 7.0 | -0.62 | -0.50 | -0.25 | 3.22 | 3.84 | 3.79 | 1.263 | 1.432 | 101.61 | 29.7 |
| 7.1 | -0.49 | -0.52 | -0.19 | 3.11 | 3.63 | 3.59 | 1.239 | 1.389 | 99.99 | 28.7 |
| 7.2 | -0.35 | -0.46 | -0.08 | 3.05 | 3.41 | 3.44 | 1.228 | 1.344 | 98.07 | 27.5 |
| 7.3 | -0.25 | -0.35 | 0.04 | 3.05 | 3.24 | 3.35 | 1.232 | 1.305 | 96.58 | 26.4 |
| 7.4 | -0.21 | -0.23 | 0.14 | 3.08 | 3.14 | 3.33 | 1.242 | 1.281 | 96.11 | 25.6 |
| 7.5 | -0.24 | -0.13 | 0.18 | 3.08 | 3.06 | 3.33 | 1.245 | 1.269 | 96.44 | 25.2 |
| 7.6 | -0.26 | -0.05 | 0.19 | 3.01 | 2.99 | 3.33 | 1.240 | 1.255 | 96.64 | 24.9 |
| 7.7 | -0.23 | 0.05 | 0.18 | 2.93 | 2.92 | 3.33 | 1.237 | 1.236 | 96.47 | 24.4 |
| 7.8 | -0.18 | 0.16 | 0.13 | 2.88 | 2.88 | 3.32 | 1.238 | 1.223 | 96.66 | 23.9 |
| 7.9 | -0.16 | 0.26 | 0.04 | 2.86 | 2.88 | 3.27 | 1.235 | 1.215 | 97.30 | 23.7 |
| 8.0 | -0.14 | 0.32 | -0.02 | 2.81 | 2.91 | 3.13 | 1.225 | 1.203 | 97.57 | 23.5 |
| 8.1 | -0.11 | 0.35 | 0.01 | 2.77 | 2.93 | 2.97 | 1.219 | 1.186 | 97.38 | 23.1 |
| 8.2 | -0.09 | 0.35 | 0.08 | 2.76 | 2.94 | 2.87 | 1.218 | 1.172 | 97.36 | 22.7 |
| 8.3 | -0.08 | 0.34 | 0.14 | 2.75 | 2.92 | 2.80 | 1.216 | 1.160 | 97.62 | 22.4 |
| 8.4 | -0.10 | 0.33 | 0.20 | 2.73 | 2.87 | 2.74 | 1.210 | 1.148 | 97.71 | 22.0 |
| 8.5 | -0.12 | 0.35 | 0.29 | 2.68 | 2.79 | 2.69 | 1.205 | 1.130 | 97.33 | 21.6 |
| 8.6 | -0.11 | 0.41 | 0.39 | 2.61 | 2.72 | 2.68 | 1.206 | 1.107 | 96.50 | 21.0 |
| 8.7 | -0.07 | 0.50 | 0.49 | 2.55 | 2.66 | 2.72 | 1.218 | 1.086 | 95.76 | 20.3 |
| 8.8 | -0.03 | 0.61 | 0.54 | 2.54 | 2.64 | 2.81 | 1.238 | 1.075 | 95.88 | 19.9 |
| 8.9 | -0.01 | 0.74 | 0.53 | 2.55 | 2.65 | 2.92 | 1.256 | 1.077 | 97.16 | 19.9 |
| 9.0 | -0.03 | 0.84 | 0.44 | 2.53 | 2.71 | 2.98 | 1.263 | 1.085 | 98.97 | 20.2 |
| 9.1 | -0.04 | 0.91 | 0.35 | 2.47 | 2.78 | 2.98 | 1.261 | 1.088 | 100.32 | 20.3 |
| 9.2 | 0.00 | 0.97 | 0.28 | 2.42 | 2.82 | 2.93 | 1.259 | 1.081 | 100.80 | 20.2 |
| 9.3 | 0.05 | 1.09 | 0.25 | 2.40 | 2.84 | 2.87 | 1.266 | 1.068 | 100.67 | 19.9 |
| 9.4 | 0.10 | 1.27 | 0.25 | 2.40 | 2.92 | 2.81 | 1.285 | 1.054 | 100.42 | 19.6 |
| 9.5 | 0.15 | 1.50 | 0.29 | 2.42 | 3.10 | 2.76 | 1.320 | 1.046 | 100.70 | 19.4 |
| 9.6 | 0.20 | 1.71 | 0.38 | 2.47 | 3.47 | 2.77 | 1.371 | 1.057 | 102.87 | 19.6 |
| 9.7 | 0.21 | 1.77 | 0.46 | 2.56 | 4.02 | 2.86 | 1.426 | 1.105 | 108.60 | 20.6 |
| 9.8 | 0.15 | 1.53 | 0.45 | 2.67 | 4.65 | 3.03 | 1.454 | 1.185 | 117.75 | 22.3 |
| 9.9 | 0.03 | 0.99 | 0.34 | 2.74 | 5.12 | 3.18 | 1.442 | 1.276 | 128.00 | 24.3 |
| 10.0 | -0.11 | 0.33 | 0.16 | 2.75 | 5.30 | 3.28 | 1.397 | 1.351 | 136.93 | 26.2 |
| 10.1 | -0.23 | -0.26 | -0.06 | 2.70 | 5.25 | 3.30 | 1.337 | 1.403 | 143.65 | 27.8 |
| 10.2 | -0.33 | -0.74 | -0.26 | 2.63 | 5.11 | 3.26 | 1.274 | 1.438 | 148.67 | 29.2 |
| 10.5 | -0.50 | -2.00 | -0.79 | 2.39 | 4.29 | 2.89 | 1.067 | 1.495 | 159.09 | 33.4 |
| 11.0 | -0.66 | -2.11 | -0.75 | 1.87 | 2.28 | 1.98 | 0.769 | 1.328 | 148.08 | 36.3 |
| 11.5 | -0.24 | -1.39 | -0.30 | 1.41 | 1.41 | 1.60 | 0.693 | 1.061 | 123.64 | 30.8 |
| 12.0 | 0.27 | -0.76 | 0.08 | 1.67 | 1.26 | 1.88 | 0.858 | 0.935 | 113.71 | 22.9 |
| 12.5 | -0.35 | -0.65 | -0.51 | 2.24 | 1.53 | 2.06 | 0.867 | 1.119 | 141.82 | 27.4 |
| 13.0 | -0.84 | -0.86 | -0.81 | 1.57 | 1.16 | 1.56 | 0.640 | 1.116 | 147.11 | 35.3 |
| 13.5 | -0.59 | -0.62 | -0.63 | 0.95 | 0.89 | 0.98 | 0.505 | 0.931 | 127.39 | 35.5 |
| 14.0 | -0.31 | -0.43 | -0.31 | 0.84 | 0.78 | 0.87 | 0.524 | 0.789 | 112.02 | 28.9 |
| 14.5 | -0.17 | -0.30 | -0.19 | 0.82 | 0.70 | 0.80 | 0.541 | 0.717 | 105.43 | 25.3 |
| 15.0 | -0.09 | -0.18 | -0.10 | 0.74 | 0.64 | 0.77 | 0.548 | 0.653 | 99.33 | 22.6 |
| 15.5 | -0.01 | -0.07 | -0.04 | 0.69 | 0.59 | 0.70 | 0.556 | 0.592 | 92.97 | 19.9 |
| 16.0 | 0.07 | 0.00 | 0.04 | 0.65 | 0.57 | 0.65 | 0.575 | 0.541 | 87.68 | 17.1 |
| 16.5 | 0.12 | 0.07 | 0.10 | 0.66 | 0.55 | 0.62 | 0.597 | 0.512 | 85.54 | 15.2 |
| 17.0 | 0.16 | 0.10 | 0.13 | 0.63 | 0.52 | 0.57 | 0.601 | 0.478 | 82.41 | 14.0 |
| 17.5 | 0.18 | 0.15 | 0.20 | 0.62 | 0.49 | 0.53 | 0.614 | 0.447 | 79.30 | 12.5 |
| 18.0 | 0.17 | 0.19 | 0.22 | 0.58 | 0.47 | 0.53 | 0.613 | 0.426 | 77.81 | 11.9 |
| 18.5 | 0.16 | 0.22 | 0.24 | 0.54 | 0.44 | 0.49 | 0.609 | 0.404 | 75.70 | 11.5 |
| 19.0 | 0.20 | 0.26 | 0.27 | 0.46 | 0.41 | 0.46 | 0.612 | 0.360 | 69.37 | 10.3 |
| 19.5 | 0.24 | 0.30 | 0.29 | 0.42 | 0.38 | 0.43 | 0.622 | 0.328 | 64.84 | 9.2 |
| 20.0 | 0.28 | 0.33 | 0.33 | 0.39 | 0.37 | 0.41 | 0.639 | 0.305 | 61.86 | 8.1 |
| 20.5 | 0.32 | 0.36 | 0.35 | 0.36 | 0.35 | 0.36 | 0.648 | 0.276 | 57.44 | 7.2 |
| 21.0 | 0.35 | 0.39 | 0.39 | 0.35 | 0.34 | 0.36 | 0.667 | 0.263 | 56.02 | 6.3 |
| 21.5 | 0.37 | 0.41 | 0.40 | 0.33 | 0.33 | 0.35 | 0.678 | 0.248 | 54.12 | 5.8 |
| 22.0 | 0.40 | 0.44 | 0.42 | 0.31 | 0.32 | 0.33 | 0.688 | 0.231 | 51.49 | 5.2 |

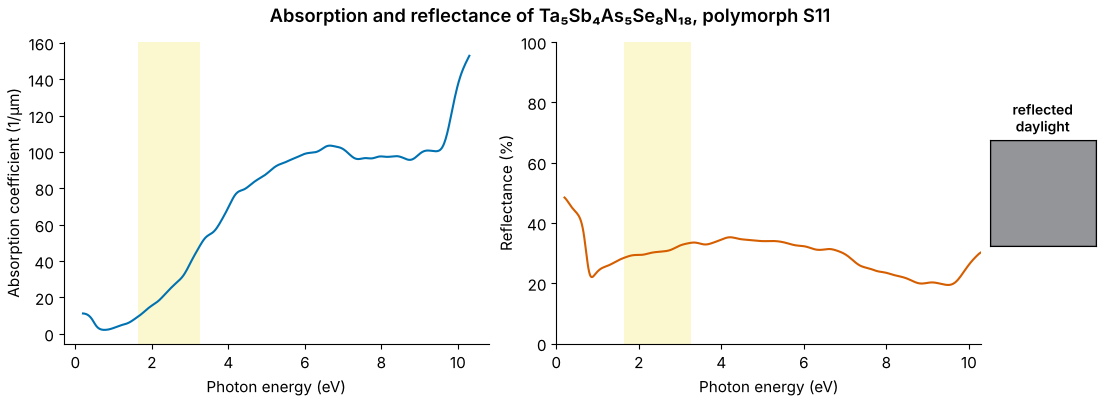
The absorption coefficient of the mean permittivity (left), and the reflectance face on as a mean over polarisations, smoothed by 0.05 eV (middle). Yellow marks the visible range. The square is the colour of reflected daylight.

Reflected daylight has the CIELAB coordinates L* 62, a* 0, b* -2, which is grey.

These are the most prominent peaks of the mean ε₂ between bands below 10 eV, after smoothing by 0.1 eV.

| Energy (eV) | ε₂ |
| --- | --- |
| 4.04 | 8.88 |

#### Energy loss and films

A fast electron loses energy in proportion to −Im(1/ε), which peaks at a plasmon, where ε₁ passes through zero. A peak at which ε₁ stays far from zero comes from transitions between bands, and the main plasmon can lie above the range shown. Local fields, which are left out, move such peaks.

A free-standing film of thickness d passes the share |(1 − r²) e^(iδ) / (1 − r² e^(2iδ))|² of the light, with r = (√ε − 1)/(√ε + 1) and δ = 2π √ε d/λ. The table gives it in %, for the mean permittivity.

| Wavelength (nm) | 5 nm | 20 nm | 50 nm |
| --- | --- | --- | --- |
| 193 | 52.5 | 12.3 | 0.6 |
| 248 | 48.5 | 12.1 | 1.0 |
| 355 | 52.1 | 16.4 | 4.0 |
| 405 | 55.9 | 18.9 | 7.1 |
| 486 | 66.4 | 26.5 | 13.6 |
| 589 | 75.1 | 34.8 | 18.4 |
| 656 | 78.7 | 39.1 | 20.2 |
| 1064 | 92.4 | 67.6 | 37.8 |
| 1550 | 96.9 | 85.5 | 63.1 |
| 2500 | 95.8 | 84.8 | 67.7 |

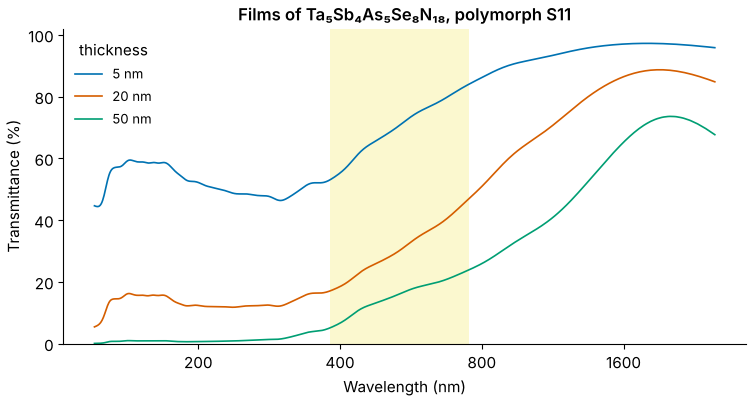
The transmittance of free-standing films of fine grains. Yellow marks the visible range.

#### Error bars

Each value was found again on each mesh alone. Its error bar is their standard deviation. The meshes are close to each other, and all have the same count along a₂ and a₃, so that covers only part of the sampling's error, and not the smearing, the functional or the assumed damping.

|  | Value | 5×2×2 | 6×2×2 | 7×2×2 | ± |
| --- | --- | --- | --- | --- | --- |
| Plasma edge along x, where ε₁ first rises through zero (eV) | 0.77 | 0.51 | 0.95 | 0.77 | 0.22 |
| Plasma energy of the free electrons, as a root mean square (eV) | 1.37 | 0.78 | 1.77 | 1.36 | 0.50 |
| Greatest principal plasma energy (eV) | 2.36 | 1.34 | 3.06 | 2.36 | 0.87 |
| Reflectance at 193 nm (%) | 31.1 | 30.5 | 31.5 | 31.2 | 0.5 |
| Reflectance at 450 nm (%) | 30.9 | 31.6 | 30.7 | 30.6 | 0.5 |
| Reflectance at 589 nm (%) | 29.5 | 30.4 | 29.1 | 28.9 | 0.8 |
| Reflectance at 1550 nm (%) | 21.7 | 25.7 | 41.8 | 21.9 | 10.6 |

#### Limits

The filling is smeared by 0.2 eV, which lowers the plasma energy of a band not much wider than that. The error bars don't cover it.

Along an axis with only two k-points symmetry can cancel the velocity, so VASP's plasma energy along it is probably too low, and a value near zero isn't a result.

The plasma energy isn't converged with the k-mesh, and so neither is the infrared.

n, k, α, the loss function and the films use the plain mean of ε, which is rough wherever ε₁ has unlike signs along the axes.



Further known sources of error: the limited number of empty bands.

